# Simulated properties of Cs15Na3Nb2V2AsPO24, polymorph S155

The nominal charges in Cs15Na3Nb2V2AsPO24 are Cs +1, Na +1, Nb +5, V +5, As +5, P +5 and O -2. A structure search gave the polymorphs and their orderings their names. “The learned potential” is the interatomic potential of that search. Our DFT code, like VASP, is a plane-wave DFT code. These logs supplement a report on the compound, whose other calculations supply the inputs that aren't derived here.

S155, an ordered state, as relaxed in r²SCAN+rVV10 with no U, in fractional coordinates:
P1; a 8.495, b 8.543, c 14.547, α 73.2, β 89.7, γ 89.5
Cs 0.259 0.514 0.515
Cs 0.757 0.339 0.838
Cs 0.733 0.533 0.511
Cs 0.238 0.345 0.839
Cs 0.265 0.651 0.175
Cs 0.544 0.298 0.344
Cs 0.546 0.724 0.683
Cs 0.551 0.948 0.998
Cs 0.234 0.846 0.837
Cs 0.269 0.160 0.148
Cs 0.248 0.991 0.487
Cs 0.751 0.182 0.157
Cs 0.963 0.812 0.319
Cs 0.947 0.137 0.653
Cs 0.939 0.571 0.017
Na 0.700 0.673 0.195
Na 0.749 0.986 0.478
Na 0.760 0.841 0.835
Nb 0.497 0.171 0.665
Nb 0.001 0.325 0.338
V 0.997 0.006 0.006
V 0.494 0.505 0.998
As 0.006 0.671 0.670
P 0.488 0.814 0.323
O 0.542 0.906 0.219
O 0.524 0.383 0.671
O 0.571 0.534 0.102
O 0.571 0.879 0.399
O 0.573 0.028 0.777
O 0.525 0.307 0.997
O 0.285 0.137 0.656
O 0.922 0.985 0.900
O 0.307 0.830 0.331
O 0.601 0.137 0.559
O 0.192 0.954 0.013
O 0.534 0.631 0.338
O 0.901 0.126 0.353
O 0.926 0.699 0.772
O 0.981 0.207 0.006
O 0.904 0.488 0.242
O 0.977 0.475 0.671
O 0.893 0.883 0.102
O 0.919 0.803 0.572
O 0.295 0.539 0.996
O 0.990 0.374 0.453
O 0.203 0.705 0.668
O 0.584 0.636 0.900
O 0.211 0.308 0.308
Cs has 4 to 8 O at 2.82–3.63 Å (uncounted ones from 3.44); Na has 4 or 5 O at 2.21–2.52 Å; Nb has 4 O at 1.84–1.87 Å; V has 4 O at 1.71–1.73 Å; As has 4 O at 1.70–1.71 Å; P has 4 O at 1.55 Å.
By those neighbours, the Cs polyhedra share corners, edges and faces with one another and form a three-dimensional network; no two Na share an anion; no two Nb share an anion; no two V share an anion; no two As share an anion; no two P share an anion. All the bonds between cations and anions together form a three-dimensional network.

A calculation below may use another cell or other axes, or relax the structure again.

## Thermal expansion and heat capacity of polymorph S155

The phonons here are calculated in the learned interatomic potential that was used for the structure search.

A harmonic crystal doesn't expand. A real one does because its frequencies change with strain, so that straining it can lower the phonons' free energy at the cost of some elastic energy. Two routes are taken. The first expands to first order about the static structure, which gives every direction. The second finds the least of the free energy over several volumes, which also gives the bulk modulus against temperature, but it keeps the static shape of the cell at each volume. Neither includes the change of frequency that the phonons' own amplitudes bring.

### Polymorph S155

The structure (P1, 48 atoms) was taken from DFT and relaxed again in the learned potential, since phonons need a structure at rest in the forces that are used. Its volume went from 21.051 to 21.045 Å³ per atom, a change of 0.0%, and the furthest that an atom moved within the cell was 0.045 Å. The conventional cell is then a = 8.520, b = 8.551 and c = 14.487 Å, with α = 73.1°, β = 89.7° and γ = 89.5°.

The force constants come from moving each of the 48 atoms of the primitive cell by ±0.02 Å along three axes, in a supercell of 1872 atoms whose shortest repeat is 36.2 Å. On a mesh of 8×8×6 wave vectors, which avoids Γ, the frequencies reach 31.08 THz and average 8.27 THz. The lowest is 0.12 THz, so none is imaginary.

The mesh's modes are spread as follows, per atom of the crystal. Each mode is divided among the elements by their shares of its kinetic energy.

| Frequency (THz) | All | O | Na | P | V | As | Nb | Cs |
| --- | --- | --- | --- | --- | --- | --- | --- | --- |
| 0.00 to 1.04 | 0.1163 | 0.0200 | 0.0017 | 0.0009 | 0.0019 | 0.0029 | 0.0032 | 0.0857 |
| 1.04 to 2.07 | 0.5720 | 0.0553 | 0.0052 | 0.0021 | 0.0061 | 0.0055 | 0.0128 | 0.4851 |
| 2.07 to 3.11 | 0.4376 | 0.1082 | 0.0068 | 0.0028 | 0.0108 | 0.0073 | 0.0211 | 0.2807 |
| 3.11 to 4.14 | 0.3331 | 0.1935 | 0.0134 | 0.0046 | 0.0203 | 0.0124 | 0.0285 | 0.0605 |
| 4.14 to 5.18 | 0.2263 | 0.1595 | 0.0134 | 0.0068 | 0.0129 | 0.0048 | 0.0083 | 0.0207 |
| 5.18 to 6.22 | 0.0618 | 0.0133 | 0.0423 | 0.0011 | 0.0018 | 0.0005 | 0.0010 | 0.0019 |
| 6.22 to 7.25 | 0.0866 | 0.0150 | 0.0659 | 0.0014 | 0.0006 | 0.0005 | 0.0019 | 0.0013 |
| 7.25 to 8.29 | 0.0411 | 0.0119 | 0.0267 | 0.0000 | 0.0009 | 0.0006 | 0.0007 | 0.0003 |
| 8.29 to 9.32 | 0.1458 | 0.1273 | 0.0035 | 0.0001 | 0.0004 | 0.0003 | 0.0139 | 0.0004 |
| 9.32 to 10.36 | 0.1875 | 0.1718 | 0.0061 | 0.0001 | 0.0014 | 0.0004 | 0.0074 | 0.0004 |
| 10.36 to 11.40 | 0.1214 | 0.0962 | 0.0011 | 0.0000 | 0.0234 | 0.0004 | 0.0001 | 0.0002 |
| 11.40 to 12.43 | 0.0825 | 0.0677 | 0.0008 | 0.0000 | 0.0009 | 0.0129 | 0.0001 | 0.0001 |
| 12.43 to 13.47 | 0.0253 | 0.0238 | 0.0002 | 0.0000 | 0.0000 | 0.0012 | 0.0000 | 0.0000 |
| 15.54 to 16.58 | 0.0208 | 0.0159 | 0.0000 | 0.0049 | 0.0000 | 0.0000 | 0.0000 | 0.0000 |
| 16.58 to 17.61 | 0.0417 | 0.0319 | 0.0001 | 0.0096 | 0.0000 | 0.0000 | 0.0000 | 0.0000 |
| 20.72 to 21.76 | 0.0208 | 0.0163 | 0.0000 | 0.0000 | 0.0001 | 0.0000 | 0.0044 | 0.0000 |
| 21.76 to 22.79 | 0.0973 | 0.0763 | 0.0000 | 0.0000 | 0.0015 | 0.0003 | 0.0191 | 0.0000 |
| 22.79 to 23.83 | 0.0332 | 0.0227 | 0.0000 | 0.0000 | 0.0091 | 0.0002 | 0.0013 | 0.0000 |
| 23.83 to 24.86 | 0.1844 | 0.1479 | 0.0001 | 0.0001 | 0.0255 | 0.0100 | 0.0007 | 0.0000 |
| 24.86 to 25.90 | 0.0809 | 0.0701 | 0.0001 | 0.0001 | 0.0077 | 0.0024 | 0.0006 | 0.0000 |
| 26.94 to 27.97 | 0.0208 | 0.0208 | 0.0000 | 0.0000 | 0.0000 | 0.0000 | 0.0000 | 0.0000 |
| 29.01 to 30.04 | 0.0129 | 0.0072 | 0.0000 | 0.0057 | 0.0000 | 0.0000 | 0.0000 | 0.0000 |
| 30.04 to 31.08 | 0.0496 | 0.0274 | 0.0000 | 0.0221 | 0.0000 | 0.0000 | 0.0000 | 0.0000 |

#### Heat capacity and entropy

With x = hν/kT, a mode adds k·x²eˣ/(eˣ − 1)² to the heat capacity, k[x/(eˣ − 1) − ln(1 − e⁻ˣ)] to the entropy, and hν/2 + kT ln(1 − e⁻ˣ) to the free energy. These are averaged over the mesh, and given per atom. The mean square frequency is 136.75 THz², which corresponds to a Debye temperature of (h/k)·√(5⟨ν²⟩/3) = 725 K.

| T (K) | Free energy (meV) | Energy (meV) | Entropy (k) | Cv (k) | Cv (J/(g K)) |
| --- | --- | --- | --- | --- | --- |
| 0 | 51.29 | 51.29 | 0.0000 | 0.0000 | 0.0000 |
| 30 | 51.01 | 51.88 | 0.3367 | 0.6235 | 0.0876 |
| 40 | 50.63 | 52.53 | 0.5508 | 0.8680 | 0.1220 |
| 50 | 50.06 | 53.36 | 0.7664 | 1.0649 | 0.1496 |
| 75 | 47.86 | 56.06 | 1.2699 | 1.4165 | 0.1990 |
| 100 | 44.63 | 59.39 | 1.7123 | 1.6580 | 0.2330 |
| 125 | 40.52 | 63.16 | 2.1026 | 1.8388 | 0.2584 |
| 150 | 35.60 | 67.28 | 2.4509 | 1.9806 | 0.2783 |
| 200 | 23.71 | 76.30 | 3.0516 | 2.1941 | 0.3083 |
| 250 | 9.44 | 86.11 | 3.5590 | 2.3521 | 0.3305 |
| 300 | −6.86 | 96.52 | 3.9991 | 2.4738 | 0.3476 |
| 350 | −24.95 | 107.39 | 4.3878 | 2.5684 | 0.3609 |
| 400 | −44.62 | 118.62 | 4.7358 | 2.6422 | 0.3713 |
| 450 | −65.71 | 130.14 | 5.0505 | 2.7002 | 0.3794 |
| 500 | −88.10 | 141.88 | 5.3375 | 2.7462 | 0.3859 |
| 600 | −136.33 | 165.85 | 5.8444 | 2.8126 | 0.3952 |
| 700 | −188.62 | 190.29 | 6.2816 | 2.8569 | 0.4015 |
| 800 | −244.44 | 215.05 | 6.6652 | 2.8876 | 0.4058 |
| 900 | −303.38 | 240.03 | 7.0066 | 2.9095 | 0.4088 |
| 1000 | −365.10 | 265.17 | 7.3140 | 2.9257 | 0.4111 |

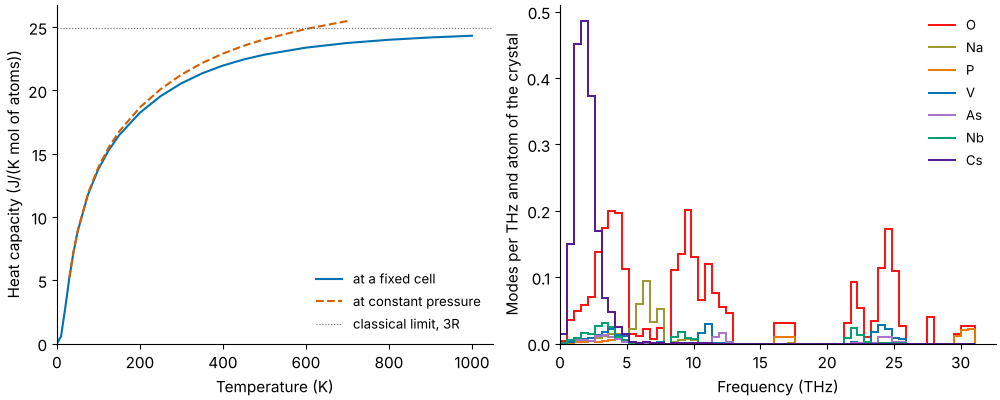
The lattice's heat capacity in S155 (left), and the density of the phonons from which it comes, divided among the elements by their shares of each mode's kinetic energy (right). The curve at constant pressure ends before the strain from warming passes 1.7% in the mean or 3% in one direction.

#### Stiffness

The cell was strained by ±0.6% in each of the six Voigt directions, with shears as engineering strains, and its atoms were relaxed each time. x, y and z are the Cartesian axes in which the conventional cell's unit vectors are a = (1.000, 0.000, 0.000), b = (0.008, 1.000, 0.000), c = (0.005, 0.290, 0.957). Stresses are in GPa, and positive in tension.

| Strain | xx | yy | zz | yz | xz | xy | Energy (meV/atom) | Largest shift (Å) |
| --- | --- | --- | --- | --- | --- | --- | --- | --- |
| +xx | 0.276 | 0.155 | 0.171 | 0.007 | 0.016 | 0.008 | 0.111 | 0.023 |
| −xx | −0.296 | −0.159 | −0.178 | −0.007 | −0.015 | −0.006 | 0.117 | 0.021 |
| +yy | 0.154 | 0.275 | 0.170 | 0.004 | −0.008 | −0.005 | 0.111 | 0.020 |
| −yy | −0.160 | −0.291 | −0.175 | −0.003 | 0.010 | 0.007 | 0.113 | 0.028 |
| +zz | 0.171 | 0.171 | 0.284 | 0.000 | 0.005 | −0.008 | 0.114 | 0.024 |
| −zz | −0.179 | −0.176 | −0.295 | 0.002 | −0.005 | 0.010 | 0.115 | 0.025 |
| +yz | 0.006 | 0.004 | −0.002 | 0.113 | −0.007 | −0.008 | 0.046 | 0.017 |
| −yz | −0.008 | −0.003 | 0.002 | −0.111 | 0.007 | 0.009 | 0.044 | 0.027 |
| +xz | 0.015 | −0.010 | 0.005 | −0.007 | 0.098 | 0.005 | 0.040 | 0.030 |
| −xz | −0.017 | 0.008 | −0.006 | 0.007 | −0.098 | −0.005 | 0.039 | 0.028 |
| +xy | 0.006 | −0.005 | −0.010 | −0.008 | 0.006 | 0.101 | 0.041 | 0.018 |
| −xy | −0.007 | 0.006 | 0.008 | 0.008 | −0.005 | −0.100 | 0.039 | 0.019 |

Each column of the stiffness is the difference between two such stresses over 0.012. So C₁₁ = (0.276 − (−0.296))/0.012 = 47.7 GPa. Making the matrix symmetric and giving it the relaxed structure's symmetry changes no entry by more than 0.1 GPa.

| C (GPa) | xx | yy | zz | yz | xz | xy |
| --- | --- | --- | --- | --- | --- | --- |
| xx | 47.7 | 26.2 | 29.2 | 1.2 | 2.6 | 1.1 |
| yy | 26.2 | 47.2 | 28.8 | 0.5 | −1.5 | −0.9 |
| zz | 29.2 | 28.8 | 48.3 | −0.2 | 0.9 | −1.5 |
| yz | 1.2 | 0.5 | −0.2 | 18.7 | −1.2 | −1.4 |
| xz | 2.6 | −1.5 | 0.9 | −1.2 | 16.4 | 0.9 |
| xy | 1.1 | −0.9 | −1.5 | −1.4 | 0.9 | 16.7 |

Its least eigenvalue is 14.5 GPa, so it resists every strain. Its inverse is the compliance S, and one over the sum of S's upper left nine entries is the static bulk modulus under even pressure, 34.5 GPa.

#### Grüneisen parameters

The force constants were calculated again in each of the twelve strained cells. A mode with eigenvector e and angular frequency ω then has γᵢ = −⟨e|∂D/∂εᵢ|e⟩/(2ω²) = −∂ln ω/∂εᵢ, where D is the dynamical matrix, and its volume parameter is the mean of γ along x, y and z. The optical modes at Γ are these. Modes within 0.005 THz share their mean. No separate long-range electric term is added to the phonons, so the splitting of longitudinal from transverse optical modes is missing at Γ and rough near it.

| Mode | THz | Mostly | γ xx | γ yy | γ zz | γ volume |
| --- | --- | --- | --- | --- | --- | --- |
| 4 | 0.62 | Cs 72% | −7.07 | −3.67 | −7.26 | −6.00 |
| 5 | 0.88 | Cs 82% | 2.65 | 2.38 | 0.78 | 1.94 |
| 6 | 0.92 | Cs 69% | 3.91 | 1.78 | 0.52 | 2.07 |
| 7 | 1.03 | Cs 56% | 3.72 | 3.87 | 3.12 | 3.57 |
| 8 | 1.04 | Cs 70% | 2.99 | 0.63 | −0.19 | 1.14 |
| 9 | 1.17 | Cs 85% | 3.06 | 4.13 | 2.25 | 3.15 |
| 10 | 1.22 | Cs 88% | 2.87 | 2.23 | 2.03 | 2.37 |
| 11 | 1.25 | Cs 94% | 3.62 | 4.34 | 4.82 | 4.26 |
| 12 | 1.32 | Cs 89% | 1.94 | 1.90 | 2.59 | 2.15 |
| 13 | 1.35 | Cs 88% | 2.05 | 3.28 | 2.27 | 2.54 |
| 14 | 1.39 | Cs 92% | 2.74 | 3.58 | 4.35 | 3.56 |
| 15 | 1.42 | Cs 85% | 2.64 | 2.71 | 1.87 | 2.41 |
| 16 | 1.45 | Cs 86% | 2.51 | 2.17 | 3.09 | 2.59 |
| 17 | 1.51 | Cs 91% | 4.03 | 2.51 | 1.71 | 2.75 |
| 18 | 1.54 | Cs 94% | 2.46 | 3.37 | 1.69 | 2.50 |
| 19 | 1.55 | Cs 92% | 3.29 | 2.99 | 2.11 | 2.80 |
| 20 | 1.62 | Cs 89% | 2.51 | 2.27 | 2.67 | 2.48 |
| 21 | 1.65 | Cs 83% | 1.94 | 2.99 | 2.19 | 2.37 |
| 22 | 1.66 | Cs 90% | 2.09 | 2.73 | 3.02 | 2.61 |
| 23 | 1.70 | Cs 91% | 2.52 | 3.22 | 1.58 | 2.44 |
| 24 | 1.75 | Cs 82% | 2.49 | 2.18 | 2.06 | 2.25 |
| 25 | 1.77 | Cs 81% | 1.87 | 1.49 | 2.69 | 2.02 |
| 26 | 1.77 | Cs 85% | 1.08 | 1.25 | 1.68 | 1.34 |
| 27 | 1.79 | Cs 91% | 1.76 | 2.78 | 1.43 | 1.99 |
| 28 | 1.87 | Cs 79% | 1.62 | 2.29 | 1.66 | 1.86 |
| 29 | 1.88 | Cs 85% | 1.55 | 1.10 | 2.41 | 1.69 |
| 30 | 1.95 | Cs 86% | 2.17 | 1.86 | 2.08 | 2.04 |
| 31 | 1.98 | Cs 81% | 1.78 | 1.72 | 1.93 | 1.81 |
| 32 | 1.99 | Cs 83% | 1.38 | 1.93 | 1.33 | 1.54 |
| 33 | 2.02 | Cs 71% | 1.25 | 1.29 | 1.21 | 1.25 |
| 34 | 2.08 | Cs 84% | 2.40 | 2.09 | 1.46 | 1.98 |
| 35 | 2.11 | Cs 84% | 2.38 | 1.62 | 2.13 | 2.04 |
| 36 | 2.17 | Cs 64% | 1.34 | 0.75 | 1.85 | 1.31 |
| 37 | 2.19 | Cs 85% | 1.59 | 1.68 | 1.51 | 1.59 |
| 38 | 2.23 | Cs 79% | 2.02 | 1.30 | 1.77 | 1.70 |
| 39 | 2.26 | Cs 83% | 1.18 | 1.59 | 1.86 | 1.54 |
| 40 | 2.30 | Cs 82% | 1.63 | 1.60 | 1.67 | 1.63 |
| 41 | 2.31 | Cs 79% | 1.28 | 1.51 | 1.74 | 1.51 |
| 42 | 2.40 | Cs 83% | 1.88 | 1.79 | 1.81 | 1.83 |
| 43 | 2.42 | Cs 73% | 1.33 | 1.04 | 2.00 | 1.46 |
| 44 | 2.45 | Cs 82% | 1.80 | 1.55 | 2.09 | 1.82 |
| 45 | 2.58 | Cs 65% | 1.84 | 1.87 | 2.49 | 2.07 |
| 46 | 2.62 | Cs 63% | 2.42 | 2.81 | 1.90 | 2.38 |
| 47 | 2.69 | Cs 53% | 1.63 | 2.59 | 1.90 | 2.04 |
| 48 | 2.70 | Cs 50% | 1.86 | 1.81 | 2.16 | 1.95 |
| 49 | 2.72 | Cs 69% | 1.62 | 2.70 | 1.95 | 2.09 |
| 50 | 2.78 | O 43% | 1.26 | 1.15 | 2.91 | 1.78 |
| 51 | 2.85 | O 42% | 3.08 | 1.76 | 1.75 | 2.20 |
| 52 | 2.94 | O 43% | 2.52 | 2.28 | 2.44 | 2.41 |
| 53 | 2.98 | O 50% | 1.72 | 3.20 | 2.41 | 2.45 |
| 54 | 3.03 | O 63% | 2.83 | 2.19 | 2.35 | 2.46 |
| 55 | 3.04 | O 51% | 1.77 | 2.87 | 2.49 | 2.38 |
| 56 | 3.15 | O 53% | 2.51 | 2.42 | 2.13 | 2.35 |
| 57 | 3.24 | O 57% | 1.94 | 2.84 | 1.97 | 2.25 |
| 58 | 3.28 | O 48% | 2.12 | 1.85 | 2.41 | 2.13 |
| 59 | 3.31 | O 59% | 1.95 | 1.41 | 2.19 | 1.85 |
| 60 | 3.32 | O 44% | 1.98 | 2.26 | 1.93 | 2.06 |
| 61 | 3.42 | O 54% | 2.25 | 1.37 | 2.77 | 2.13 |
| 62 | 3.46 | O 55% | 1.49 | 2.25 | 1.74 | 1.83 |
| 63 | 3.52 | O 55% | 1.91 | 1.67 | 2.62 | 2.07 |
| 64 | 3.64 | O 56% | 1.82 | 1.95 | 2.44 | 2.07 |
| 65 | 3.69 | O 65% | 1.20 | 1.96 | 2.22 | 1.80 |
| 66 | 3.73 | O 70% | 1.37 | 2.41 | 2.21 | 2.00 |
| 67 | 3.80 | O 61% | 1.31 | 2.04 | 2.06 | 1.80 |
| 68 | 3.83 | O 68% | 1.70 | 1.47 | 2.55 | 1.91 |
| 69 | 3.96 | O 56% | 1.80 | 1.53 | 2.36 | 1.89 |
| 70 | 4.03 | O 55% | 1.68 | 1.81 | 1.97 | 1.82 |
| 71 | 4.04 | O 65% | 1.69 | 1.06 | 2.37 | 1.70 |
| 72 | 4.19 | O 76% | 1.45 | 1.66 | 2.78 | 1.96 |
| 73 | 4.24 | O 62% | 1.52 | 1.18 | 2.01 | 1.57 |
| 74 | 4.31 | O 87% | 1.15 | 1.62 | 2.05 | 1.61 |
| 75 | 4.41 | O 81% | 1.13 | 1.62 | 2.29 | 1.68 |
| 76 | 4.57 | O 81% | 1.33 | 2.30 | 2.25 | 1.96 |
| 77 | 4.66 | O 77% | 1.40 | 1.46 | 2.05 | 1.64 |
| 78 | 4.68 | O 63% | 1.34 | 1.71 | 1.97 | 1.68 |
| 79 | 4.74 | O 63% | 0.90 | 1.60 | 1.94 | 1.48 |
| 80 | 4.83 | O 75% | 1.16 | 1.47 | 2.43 | 1.69 |
| 81 | 5.21 | O 56% | 1.38 | 1.31 | 1.73 | 1.48 |
| 82 | 5.26 | Na 41% | 1.66 | 1.23 | 2.02 | 1.64 |
| 83 | 6.08 | Na 74% | 1.73 | 1.42 | 0.93 | 1.36 |
| 84 | 6.20 | Na 81% | 1.91 | 1.17 | 1.45 | 1.51 |
| 85 | 6.31 | Na 76% | 1.82 | 1.17 | 1.33 | 1.44 |
| 86 | 6.44 | Na 82% | 1.76 | 1.65 | 1.45 | 1.62 |
| 87 | 6.59 | Na 74% | 1.21 | 1.56 | 1.85 | 1.54 |
| 88 | 6.82 | Na 77% | 1.81 | 1.87 | 1.02 | 1.57 |
| 89 | 7.27 | Na 73% | 1.56 | 1.22 | 0.57 | 1.11 |
| 90 | 7.60 | Na 58% | 0.83 | 0.77 | 0.93 | 0.85 |
| 91 | 8.50 | O 98% | 0.33 | 0.28 | 0.36 | 0.32 |
| 92 | 8.67 | O 87% | 0.12 | 0.35 | 0.22 | 0.23 |
| 93 | 8.82 | O 88% | 0.15 | 0.23 | 0.54 | 0.31 |
| 94 | 8.86 | O 83% | 0.18 | 0.04 | 0.13 | 0.11 |
| 95 | 9.04 | O 82% | 0.18 | 0.07 | 0.27 | 0.18 |
| 96 | 9.12 | O 83% | 0.29 | 0.34 | 0.50 | 0.38 |
| 97 | 9.22 | O 82% | 0.06 | −0.05 | 0.37 | 0.13 |
| 98 | 9.50 | O 95% | 0.28 | 0.37 | 0.40 | 0.35 |
| 99 | 9.54 | O 98% | 0.29 | 0.38 | 0.39 | 0.35 |
| 100 | 9.61 | O 94% | 0.29 | 0.28 | 0.45 | 0.34 |
| 101 | 9.62 | O 95% | 0.25 | 0.20 | 0.55 | 0.33 |
| 102 | 9.78 | O 92% | 0.30 | 0.47 | 0.49 | 0.42 |
| 103 | 9.83 | O 81% | 0.54 | 0.61 | 0.57 | 0.57 |
| 104 | 9.93 | O 82% | 0.46 | 0.63 | 0.54 | 0.54 |
| 105 | 10.05 | O 94% | 0.25 | 0.27 | 0.46 | 0.33 |
| 106 | 10.14 | O 97% | 0.33 | 0.50 | 0.49 | 0.44 |
| 107 | 10.55 | O 80% | 0.15 | 0.25 | 0.10 | 0.16 |
| 108 | 10.84 | O 79% | 0.02 | 0.14 | 0.26 | 0.14 |
| 109 | 10.87 | O 76% | 0.26 | 0.14 | 0.09 | 0.16 |
| 110 | 11.12 | O 75% | 0.32 | 0.32 | 0.31 | 0.32 |
| 111 | 11.27 | O 82% | 0.16 | 0.14 | 0.33 | 0.21 |
| 112 | 11.42 | O 79% | 0.31 | 0.25 | 0.31 | 0.29 |
| 113 | 11.65 | O 89% | 0.12 | 0.11 | 0.21 | 0.15 |
| 114 | 11.73 | O 84% | 0.11 | 0.11 | 0.14 | 0.12 |
| 115 | 11.92 | O 78% | 0.07 | 0.06 | 0.30 | 0.14 |
| 116 | 12.43 | O 74% | 0.26 | 0.25 | 0.29 | 0.27 |
| 117 | 12.64 | O 99% | 0.31 | 0.34 | 0.28 | 0.31 |
| 118 | 16.49 | O 76% | 0.06 | 0.00 | 0.17 | 0.08 |
| 119 | 16.85 | O 76% | 0.11 | 0.14 | 0.12 | 0.12 |
| 120 | 17.34 | O 76% | 0.22 | 0.17 | 0.15 | 0.18 |
| 121 | 21.56 | O 78% | 0.30 | 0.43 | 0.41 | 0.38 |
| 122 | 21.85 | O 79% | 0.42 | 0.41 | 0.25 | 0.36 |
| 123 | 21.96 | O 78% | 0.38 | 0.44 | 0.35 | 0.39 |
| 124 | 22.07 | O 79% | 0.41 | 0.35 | 0.35 | 0.37 |
| 125 | 22.26 | O 79% | 0.45 | 0.36 | 0.38 | 0.40 |
| 126 | 22.74 | O 79% | 0.48 | 0.30 | 0.41 | 0.40 |
| 127 | 23.62 | O 65% | 0.24 | 0.25 | 0.27 | 0.26 |
| 128 | 23.88 | O 67% | 0.26 | 0.43 | 0.23 | 0.31 |
| 129 | 24.01 | O 75% | 0.43 | 0.34 | 0.18 | 0.32 |
| 130 | 24.08 | O 69% | 0.33 | 0.37 | 0.21 | 0.30 |
| 131 | 24.15 | O 71% | 0.41 | 0.31 | 0.31 | 0.34 |
| 132 | 24.19 | O 81% | 0.40 | 0.34 | 0.31 | 0.35 |
| 133 | 24.45 | O 85% | 0.28 | 0.40 | 0.27 | 0.32 |
| 134 | 24.51 | O 75% | 0.29 | 0.37 | 0.28 | 0.31 |
| 135 | 24.58 | O 81% | 0.35 | 0.26 | 0.25 | 0.29 |
| 136 | 24.68 | O 98% | 0.35 | 0.32 | 0.24 | 0.30 |
| 137 | 24.74 | O 86% | 0.32 | 0.26 | 0.23 | 0.27 |
| 138 | 24.92 | O 99% | 0.34 | 0.28 | 0.34 | 0.32 |
| 139 | 24.95 | O 98% | 0.39 | 0.30 | 0.32 | 0.34 |
| 140 | 25.34 | O 77% | 0.26 | 0.27 | 0.22 | 0.25 |
| 141 | 27.77 | O 100% | 0.25 | 0.15 | 0.24 | 0.22 |
| 142 | 29.88 | O 56% | 0.22 | 0.21 | 0.28 | 0.24 |
| 143 | 30.28 | O 55% | 0.31 | 0.15 | 0.16 | 0.21 |
| 144 | 30.88 | O 55% | 0.23 | 0.16 | 0.30 | 0.23 |

Over the whole mesh, with the branches numbered by frequency at each wave vector:

| Branch | Range (THz) | Mean γ | Its standard deviation | Heat capacity at 300 K (k) | Mostly |
| --- | --- | --- | --- | --- | --- |
| 1 | 0.12 to 0.66 | −0.53 | 2.04 | 0.999 | Cs 71% |
| 2 | 0.19 to 0.82 | 2.76 | 2.11 | 0.999 | Cs 70% |
| 3 | 0.35 to 0.90 | 1.83 | 2.05 | 0.999 | Cs 74% |
| 4 | 0.62 to 0.99 | 2.32 | 1.63 | 0.998 | Cs 75% |
| 5 | 0.81 to 1.05 | 2.17 | 1.04 | 0.998 | Cs 77% |
| 6 | 0.88 to 1.10 | 2.31 | 0.81 | 0.998 | Cs 79% |
| 7 | 0.96 to 1.16 | 2.38 | 0.70 | 0.997 | Cs 79% |
| 8 | 1.04 to 1.22 | 2.32 | 0.60 | 0.997 | Cs 82% |
| 9 | 1.11 to 1.24 | 2.48 | 0.49 | 0.997 | Cs 85% |
| 10 | 1.17 to 1.29 | 2.56 | 0.40 | 0.997 | Cs 85% |
| 11 | 1.21 to 1.32 | 2.69 | 0.44 | 0.997 | Cs 88% |
| 12 | 1.25 to 1.35 | 2.74 | 0.36 | 0.996 | Cs 87% |
| 13 | 1.29 to 1.39 | 2.74 | 0.42 | 0.996 | Cs 87% |
| 14 | 1.35 to 1.43 | 2.60 | 0.32 | 0.996 | Cs 87% |
| 15 | 1.39 to 1.46 | 2.58 | 0.28 | 0.996 | Cs 87% |
| 16 | 1.43 to 1.48 | 2.60 | 0.30 | 0.996 | Cs 87% |
| 17 | 1.45 to 1.53 | 2.64 | 0.25 | 0.995 | Cs 89% |
| 18 | 1.49 to 1.55 | 2.57 | 0.27 | 0.995 | Cs 88% |
| 19 | 1.51 to 1.59 | 2.45 | 0.25 | 0.995 | Cs 87% |
| 20 | 1.54 to 1.62 | 2.34 | 0.22 | 0.995 | Cs 87% |
| 21 | 1.58 to 1.66 | 2.24 | 0.23 | 0.994 | Cs 86% |
| 22 | 1.61 to 1.70 | 2.19 | 0.23 | 0.994 | Cs 86% |
| 23 | 1.65 to 1.72 | 2.09 | 0.21 | 0.994 | Cs 86% |
| 24 | 1.68 to 1.77 | 2.04 | 0.22 | 0.994 | Cs 85% |
| 25 | 1.71 to 1.80 | 2.02 | 0.20 | 0.993 | Cs 85% |
| 26 | 1.76 to 1.83 | 1.98 | 0.20 | 0.993 | Cs 84% |
| 27 | 1.80 to 1.87 | 1.93 | 0.22 | 0.993 | Cs 83% |
| 28 | 1.82 to 1.91 | 1.87 | 0.23 | 0.993 | Cs 83% |
| 29 | 1.87 to 1.95 | 1.87 | 0.20 | 0.992 | Cs 82% |
| 30 | 1.91 to 1.99 | 1.87 | 0.20 | 0.992 | Cs 81% |
| 31 | 1.94 to 2.01 | 1.83 | 0.20 | 0.992 | Cs 81% |
| 32 | 1.97 to 2.08 | 1.85 | 0.21 | 0.991 | Cs 82% |
| 33 | 2.01 to 2.09 | 1.80 | 0.18 | 0.991 | Cs 81% |
| 34 | 2.05 to 2.14 | 1.77 | 0.20 | 0.991 | Cs 81% |
| 35 | 2.08 to 2.17 | 1.80 | 0.18 | 0.990 | Cs 81% |
| 36 | 2.12 to 2.21 | 1.77 | 0.16 | 0.990 | Cs 82% |
| 37 | 2.17 to 2.25 | 1.72 | 0.18 | 0.990 | Cs 82% |
| 38 | 2.20 to 2.29 | 1.67 | 0.18 | 0.989 | Cs 83% |
| 39 | 2.24 to 2.34 | 1.78 | 0.15 | 0.989 | Cs 83% |
| 40 | 2.26 to 2.38 | 1.75 | 0.15 | 0.989 | Cs 82% |
| 41 | 2.31 to 2.45 | 1.71 | 0.16 | 0.988 | Cs 79% |
| 42 | 2.34 to 2.49 | 1.69 | 0.19 | 0.988 | Cs 77% |
| 43 | 2.41 to 2.54 | 1.81 | 0.17 | 0.987 | Cs 72% |
| 44 | 2.45 to 2.57 | 1.85 | 0.15 | 0.987 | Cs 71% |
| 45 | 2.51 to 2.61 | 1.92 | 0.15 | 0.986 | Cs 67% |
| 46 | 2.58 to 2.68 | 1.96 | 0.15 | 0.985 | Cs 64% |
| 47 | 2.62 to 2.72 | 2.08 | 0.17 | 0.985 | Cs 58% |
| 48 | 2.69 to 2.79 | 2.09 | 0.18 | 0.984 | Cs 55% |
| 49 | 2.75 to 2.85 | 2.02 | 0.15 | 0.983 | Cs 48% |
| 50 | 2.78 to 2.89 | 2.02 | 0.15 | 0.983 | Cs 46% |
| 51 | 2.86 to 2.97 | 2.12 | 0.17 | 0.982 | Cs 41% |
| 52 | 2.93 to 3.04 | 2.22 | 0.18 | 0.981 | O 45% |
| 53 | 2.98 to 3.07 | 2.31 | 0.15 | 0.981 | O 47% |
| 54 | 3.03 to 3.14 | 2.34 | 0.13 | 0.980 | O 49% |
| 55 | 3.05 to 3.19 | 2.26 | 0.13 | 0.979 | O 47% |
| 56 | 3.14 to 3.25 | 2.24 | 0.11 | 0.979 | O 50% |
| 57 | 3.19 to 3.30 | 2.18 | 0.08 | 0.978 | O 54% |
| 58 | 3.26 to 3.35 | 2.15 | 0.11 | 0.977 | O 57% |
| 59 | 3.31 to 3.41 | 2.06 | 0.08 | 0.976 | O 57% |
| 60 | 3.33 to 3.48 | 1.99 | 0.09 | 0.976 | O 55% |
| 61 | 3.41 to 3.56 | 1.93 | 0.12 | 0.974 | O 57% |
| 62 | 3.46 to 3.71 | 1.96 | 0.11 | 0.973 | O 58% |
| 63 | 3.53 to 3.74 | 1.95 | 0.11 | 0.972 | O 57% |
| 64 | 3.65 to 3.80 | 1.88 | 0.13 | 0.971 | O 60% |
| 65 | 3.70 to 3.84 | 1.92 | 0.14 | 0.970 | O 63% |
| 66 | 3.73 to 3.98 | 1.85 | 0.10 | 0.969 | O 63% |
| 67 | 3.80 to 4.00 | 1.81 | 0.09 | 0.968 | O 64% |
| 68 | 3.84 to 4.07 | 1.81 | 0.10 | 0.967 | O 61% |
| 69 | 3.95 to 4.14 | 1.76 | 0.10 | 0.966 | O 63% |
| 70 | 4.01 to 4.17 | 1.70 | 0.10 | 0.965 | O 64% |
| 71 | 4.06 to 4.28 | 1.71 | 0.09 | 0.964 | O 66% |
| 72 | 4.17 to 4.31 | 1.76 | 0.11 | 0.963 | O 71% |
| 73 | 4.25 to 4.36 | 1.68 | 0.06 | 0.961 | O 79% |
| 74 | 4.31 to 4.43 | 1.62 | 0.07 | 0.960 | O 70% |
| 75 | 4.41 to 4.55 | 1.75 | 0.08 | 0.958 | O 69% |
| 76 | 4.54 to 4.60 | 1.78 | 0.09 | 0.957 | O 77% |
| 77 | 4.58 to 4.72 | 1.59 | 0.11 | 0.955 | O 67% |
| 78 | 4.66 to 4.77 | 1.65 | 0.09 | 0.954 | O 73% |
| 79 | 4.72 to 4.92 | 1.62 | 0.09 | 0.952 | O 70% |
| 80 | 4.82 to 4.99 | 1.57 | 0.06 | 0.950 | O 67% |
| 81 | 5.00 to 5.23 | 1.65 | 0.08 | 0.946 | O 63% |
| 82 | 5.20 to 5.39 | 1.50 | 0.07 | 0.943 | Na 54% |
| 83 | 6.00 to 6.17 | 1.25 | 0.06 | 0.925 | Na 75% |
| 84 | 6.13 to 6.29 | 1.46 | 0.04 | 0.922 | Na 82% |
| 85 | 6.28 to 6.43 | 1.46 | 0.02 | 0.919 | Na 78% |
| 86 | 6.40 to 6.55 | 1.58 | 0.05 | 0.916 | Na 77% |
| 87 | 6.59 to 6.75 | 1.45 | 0.06 | 0.911 | Na 72% |
| 88 | 6.75 to 6.94 | 1.59 | 0.05 | 0.907 | Na 78% |
| 89 | 7.25 to 7.40 | 1.15 | 0.02 | 0.894 | Na 72% |
| 90 | 7.60 to 7.71 | 0.84 | 0.02 | 0.884 | Na 58% |
| 91 | 8.45 to 8.55 | 0.26 | 0.05 | 0.859 | O 95% |
| 92 | 8.47 to 8.70 | 0.24 | 0.03 | 0.856 | O 90% |
| 93 | 8.64 to 8.83 | 0.16 | 0.05 | 0.852 | O 84% |
| 94 | 8.79 to 8.88 | 0.21 | 0.03 | 0.849 | O 87% |
| 95 | 8.95 to 9.07 | 0.22 | 0.04 | 0.843 | O 87% |
| 96 | 9.06 to 9.16 | 0.26 | 0.08 | 0.840 | O 84% |
| 97 | 9.15 to 9.30 | 0.23 | 0.04 | 0.837 | O 84% |
| 98 | 9.45 to 9.52 | 0.36 | 0.02 | 0.828 | O 96% |
| 99 | 9.51 to 9.58 | 0.35 | 0.02 | 0.826 | O 96% |
| 100 | 9.56 to 9.68 | 0.37 | 0.03 | 0.824 | O 94% |
| 101 | 9.63 to 9.76 | 0.36 | 0.04 | 0.822 | O 93% |
| 102 | 9.73 to 9.82 | 0.46 | 0.06 | 0.819 | O 87% |
| 103 | 9.80 to 9.93 | 0.45 | 0.05 | 0.816 | O 87% |
| 104 | 9.87 to 10.01 | 0.43 | 0.06 | 0.814 | O 89% |
| 105 | 9.94 to 10.08 | 0.42 | 0.05 | 0.811 | O 91% |
| 106 | 10.04 to 10.17 | 0.43 | 0.03 | 0.808 | O 92% |
| 107 | 10.44 to 10.63 | 0.14 | 0.02 | 0.793 | O 79% |
| 108 | 10.62 to 10.85 | 0.14 | 0.01 | 0.787 | O 79% |
| 109 | 10.86 to 11.00 | 0.18 | 0.01 | 0.780 | O 80% |
| 110 | 11.00 to 11.14 | 0.24 | 0.03 | 0.775 | O 79% |
| 111 | 11.21 to 11.27 | 0.25 | 0.02 | 0.769 | O 79% |
| 112 | 11.32 to 11.42 | 0.31 | 0.02 | 0.765 | O 79% |
| 113 | 11.63 to 11.67 | 0.12 | 0.01 | 0.755 | O 93% |
| 114 | 11.72 to 11.90 | 0.15 | 0.01 | 0.749 | O 82% |
| 115 | 11.92 to 12.04 | 0.16 | 0.01 | 0.743 | O 78% |
| 116 | 12.33 to 12.55 | 0.28 | 0.01 | 0.728 | O 74% |
| 117 | 12.64 to 12.66 | 0.32 | 0.00 | 0.719 | O 98% |
| 118 | 16.48 to 16.52 | 0.07 | 0.00 | 0.577 | O 76% |
| 119 | 16.83 to 16.88 | 0.12 | 0.00 | 0.564 | O 77% |
| 120 | 17.33 to 17.37 | 0.18 | 0.00 | 0.546 | O 77% |
| 121 | 21.56 to 21.71 | 0.38 | 0.00 | 0.401 | O 78% |
| 122 | 21.85 to 22.02 | 0.37 | 0.01 | 0.392 | O 78% |
| 123 | 21.96 to 22.11 | 0.38 | 0.01 | 0.389 | O 78% |
| 124 | 22.09 to 22.31 | 0.38 | 0.01 | 0.384 | O 78% |
| 125 | 22.28 to 22.76 | 0.39 | 0.01 | 0.376 | O 79% |
| 126 | 22.63 to 22.86 | 0.39 | 0.01 | 0.367 | O 79% |
| 127 | 23.62 to 23.83 | 0.27 | 0.01 | 0.339 | O 65% |
| 128 | 23.76 to 23.98 | 0.29 | 0.02 | 0.335 | O 68% |
| 129 | 24.00 to 24.11 | 0.32 | 0.01 | 0.330 | O 73% |
| 130 | 24.08 to 24.18 | 0.32 | 0.01 | 0.328 | O 77% |
| 131 | 24.16 to 24.35 | 0.34 | 0.02 | 0.324 | O 80% |
| 132 | 24.25 to 24.47 | 0.32 | 0.01 | 0.320 | O 81% |
| 133 | 24.42 to 24.56 | 0.30 | 0.02 | 0.317 | O 82% |
| 134 | 24.50 to 24.69 | 0.29 | 0.02 | 0.314 | O 84% |
| 135 | 24.58 to 24.74 | 0.30 | 0.01 | 0.312 | O 89% |
| 136 | 24.67 to 24.87 | 0.31 | 0.01 | 0.310 | O 84% |
| 137 | 24.74 to 24.95 | 0.32 | 0.01 | 0.307 | O 91% |
| 138 | 24.91 to 25.05 | 0.33 | 0.01 | 0.305 | O 92% |
| 139 | 24.95 to 25.23 | 0.33 | 0.02 | 0.303 | O 88% |
| 140 | 25.33 to 25.56 | 0.27 | 0.01 | 0.292 | O 74% |
| 141 | 27.76 to 27.80 | 0.22 | 0.00 | 0.238 | O 100% |
| 142 | 29.86 to 30.20 | 0.25 | 0.01 | 0.193 | O 56% |
| 143 | 30.26 to 30.64 | 0.22 | 0.01 | 0.185 | O 55% |
| 144 | 30.85 to 31.08 | 0.22 | 0.01 | 0.176 | O 56% |

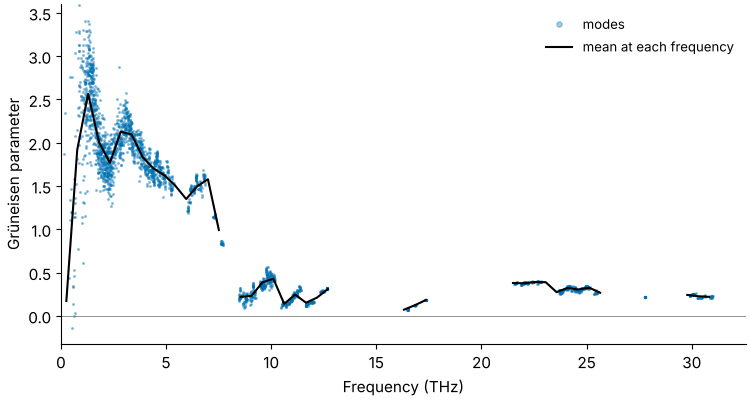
The volume Grüneisen parameters of 2,500 modes of S155 picked at random from the mesh, of which 32 lie outside the plot. A positive one softens as the crystal swells. Modes with a negative one hold 0.7% of the heat capacity at 300 K.

#### Expansion to first order

Warming at a fixed cell builds up a thermal pressure, positive in compression, whose slope with temperature is Σ c·γᵢ/V over the modes, where c is a mode's heat capacity. Letting the cell yield turns that into α = S·Σ c·γ/V. At 300 K, Cv = 2.4738 k per atom and V = 21.045 Å³ per atom, so Cv/V = 1.6230 MPa/K.

| Direction | γ, weighted by heat capacity | Thermal pressure's slope (MPa/K) | α (10⁻⁶/K) |
| --- | --- | --- | --- |
| xx | 1.518 | 2.464 | 24.86 |
| yy | 1.526 | 2.477 | 28.08 |
| zz | 1.495 | 2.427 | 18.21 |
| yz | −0.130 | −0.210 | −12.74 |
| xz | 0.143 | 0.232 | 10.79 |
| xy | −0.005 | −0.008 | −0.54 |

The first three add up to a volume coefficient of 71.1×10⁻⁶/K, and the shears are engineering strains. The tensor's principal values are 13.1, 25.7, 32.3×10⁻⁶/K. Zero-point motion alone swells the static cell by 0.71% in volume. The heat capacity at constant pressure adds T·V·α·C·α, which is 0.0824 k per atom at 300 K.

| T (K) | γ = αBV/Cv | α along a (10⁻⁶/K) | along b | along c | α volume | Volume over the static one (%) | Cp (J/(K mol of atoms)) |
| --- | --- | --- | --- | --- | --- | --- | --- |
| 30 | 2.117 | 13.17 | 12.34 | −2.77 | 25.10 | 0.738 | 5.195 |
| 40 | 2.084 | 16.01 | 15.95 | −0.11 | 34.40 | 0.768 | 7.241 |
| 50 | 2.052 | 17.90 | 18.52 | 2.48 | 41.56 | 0.806 | 8.896 |
| 75 | 1.966 | 20.63 | 22.34 | 7.26 | 52.95 | 0.925 | 11.875 |
| 100 | 1.877 | 22.04 | 24.32 | 10.09 | 59.18 | 1.066 | 13.946 |
| 125 | 1.799 | 22.87 | 25.48 | 11.84 | 62.90 | 1.219 | 15.514 |
| 150 | 1.734 | 23.40 | 26.23 | 13.00 | 65.32 | 1.380 | 16.758 |
| 200 | 1.636 | 24.07 | 27.14 | 14.36 | 68.25 | 1.714 | 18.664 |
| 250 | 1.565 | 24.52 | 27.69 | 15.11 | 69.98 | 2.060 | 20.110 |
| 300 | 1.512 | 24.86 | 28.07 | 15.56 | 71.14 | 2.413 | 21.253 |
| 350 | 1.473 | 25.12 | 28.34 | 15.85 | 71.96 | 2.771 | 22.172 |
| 400 | 1.444 | 25.32 | 28.55 | 16.06 | 72.57 | 3.132 | 22.918 |
| 450 | 1.422 | 25.48 | 28.70 | 16.20 | 73.03 | 3.497 | 23.532 |
| 500 | 1.405 | 25.61 | 28.82 | 16.31 | 73.38 | 3.863 | 24.046 |
| 600 | 1.381 | 25.79 | 28.99 | 16.46 | 73.88 | 4.599 | 24.860 |
| 700 | 1.366 | 25.91 | 29.09 | 16.55 | 74.20 | 5.339 | 25.489 |

Under 30 K the mesh is too coarse for the few modes that count. By 800 K the strain from warming has passed 1.7% in the mean or 3% in one direction, and a theory of first order gives no value.

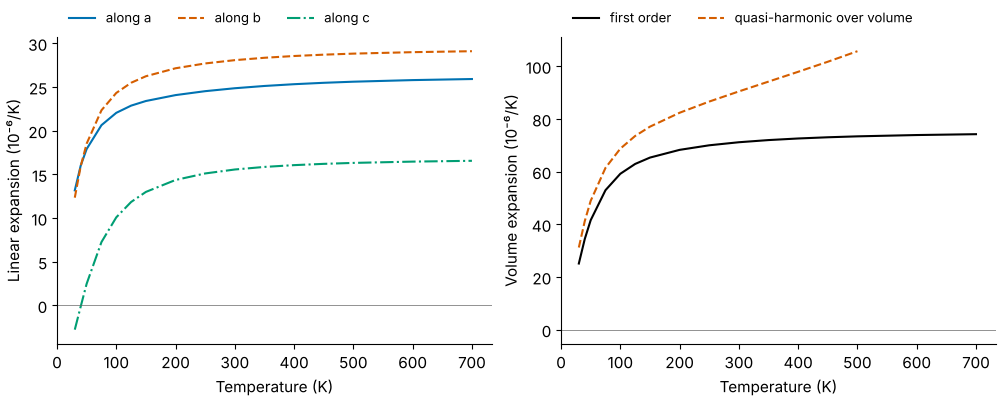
The coefficients of thermal expansion of S155, along the conventional cell's axes to first order (left) and of its volume (right). The first-order curves end before the strain from warming passes 1.7% in the mean or 3% in one direction. The quasi-harmonic curve ends where its least free energy leaves the volumes in the fit, or at 1,000 K.

#### The quasi-harmonic approximation over volume

At each of these volumes the cell's shape and the atoms were relaxed in the static potential, and the phonons were calculated again. Energies are in meV per atom, the static one being measured from the static minimum.

| Change (%) | Volume (Å³/atom) | Static energy | Static pressure (GPa) | Lowest mode (THz) | Mean (THz) | Phonons' free energy at 0 K | 300 K | 600 K | 900 K | In the fit |
| --- | --- | --- | --- | --- | --- | --- | --- | --- | --- | --- |
| −3.5 | 20.308 | 3.00 | 1.358 | 0.13 | 8.462 | 52.50 | −2.79 | −128.57 | −291.86 | yes |
| −2.0 | 20.624 | 0.95 | 0.738 | 0.12 | 8.376 | 51.96 | −4.56 | −131.95 | −296.86 | yes |
| −1.0 | 20.834 | 0.23 | 0.356 | 0.13 | 8.320 | 51.61 | −5.75 | −134.21 | −300.22 | yes |
| 0.0 | 21.045 | 0.00 | 0.000 | 0.12 | 8.267 | 51.29 | −6.87 | −136.34 | −303.39 | yes |
| 1.0 | 21.255 | 0.22 | −0.335 | 0.12 | 8.217 | 50.97 | −7.94 | −138.39 | −306.42 | yes |
| 2.0 | 21.465 | 0.87 | −0.646 | 0.12 | 8.164 | 50.64 | −9.24 | −140.90 | −310.16 | yes |
| 3.5 | 21.781 | 2.57 | −1.070 | 0.10 | 8.092 | 50.20 | −10.99 | −144.26 | −315.15 | yes |
| 5.0 | 22.097 | 5.05 | −1.435 | 0.10 | 8.027 | 49.80 | −12.61 | −147.36 | −319.77 | yes |
| 7.0 | 22.518 | 9.36 | −1.834 | 0.06 | 7.957 | 49.36 | −14.18 | −150.38 | −324.25 | no |
| 9.5 | 23.044 | 16.08 | −2.249 | 0.06 | 7.875 | 48.85 | −16.29 | −154.43 | −330.29 | no |

Modes that are imaginary or under 0.1 THz are left out of the sums, and take their entropy with them. So the fit uses the longest run of volumes round the static one in which a real lowest mode keeps a third of its frequency, the share that is left out changes by under 0.05%, the cell relaxed, and the results lie on smooth curves.

The static energy is fitted by a third-order Birch–Murnaghan curve, which gives the calculated pressures within 0.02 GPa, and the phonons' free energy by a parabola, which misses it at 300 K by at most 0.103 meV per atom. Their sum F is least at the equilibrium volume. There B = V·∂²F/∂V², α = (∂s/∂V)/B with s the entropy, and Cp = Cv + T·V·B·α².

| T (K) | Volume (Å³/atom) | B (GPa) | α volume (10⁻⁶/K) | The same to first order | Cp (J/(K mol of atoms)) |
| --- | --- | --- | --- | --- | --- |
| 0 | 21.1952 | 33.8 | 0.0 | 0.0 | 0.000 |
| 50 | 21.2207 | 33.4 | 48.9 | 41.6 | 9.022 |
| 75 | 21.2502 | 33.0 | 61.4 | 53.0 | 12.002 |
| 100 | 21.2851 | 32.6 | 68.7 | 59.2 | 14.075 |
| 125 | 21.3231 | 32.2 | 73.5 | 62.9 | 15.652 |
| 150 | 21.3633 | 31.8 | 77.1 | 65.3 | 16.908 |
| 200 | 21.4488 | 30.9 | 82.3 | 68.3 | 18.854 |
| 250 | 21.5395 | 30.1 | 86.6 | 70.0 | 20.355 |
| 300 | 21.6348 | 29.2 | 90.4 | 71.1 | 21.568 |
| 350 | 21.7350 | 28.3 | 94.2 | 72.0 | 22.570 |
| 400 | 21.8396 | 27.5 | 97.9 | 72.6 | 23.415 |
| 450 | 21.9487 | 26.6 | 101.7 | 73.0 | 24.145 |
| 500 | 22.0632 | 25.7 | 105.7 | 73.4 | 24.795 |

By 600 K the least free energy has left the volumes in the fit, and no value is given.

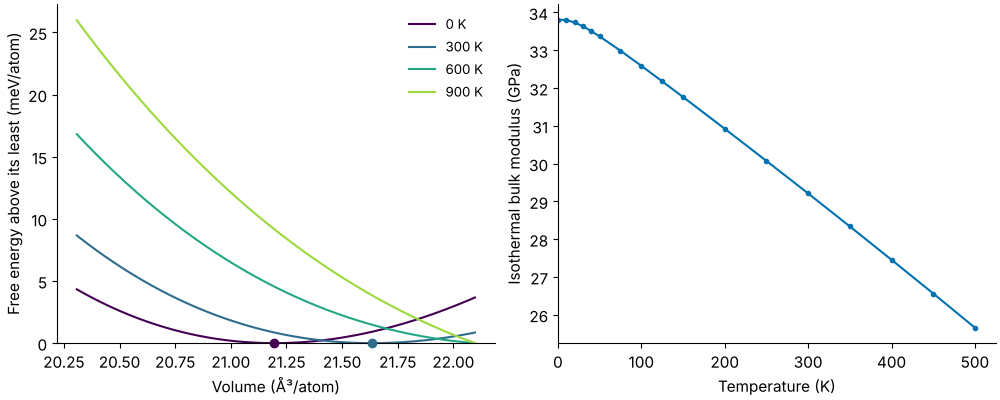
The fitted quasi-harmonic free energy of S155 against volume, each curve measured from its own lowest value, with a dot on each minimum that lies inside the range (left). The bulk modulus is the curvature at the minimum (right).

#### Error bars

The first-order calculation was repeated with a supercell of 816 atoms, a mesh of 6×6×4 and strains of ±1.0%. Its lowest mode is 0.19i THz. At 300 K the two runs give the following.

| Run | α along a (10⁻⁶/K) | along b | along c | α volume | γ = αBV/Cv | Static B (GPa) | Cp (J/(K mol of atoms)) | Entropy (J/(K mol of atoms)) |
| --- | --- | --- | --- | --- | --- | --- | --- | --- |
| Main | 24.86 | 28.07 | 15.56 | 71.14 | 1.51 | 34.50 | 21.25 | 33.25 |
| Repeated | 20.22 | 33.57 | 20.42 | 75.07 | 1.60 | 34.53 | 21.32 | 33.26 |

The fit over volume was repeated without an outer volume.

| Fit | B (GPa) | α volume (10⁻⁶/K) |
| --- | --- | --- |
| All volumes | 29.21 | 90.44 |
| Without the smallest | 29.02 | 91.10 |
| Without the largest | 28.69 | 94.81 |

| Value | Source | Arithmetic | Change |
| --- | --- | --- | --- |
| Volume expansion, first order (10⁻⁶/K) | supercell, mesh and strain | 75.07 − 71.14 | 3.93 |
| Volume expansion, first order (10⁻⁶/K) | the two theories | 90.44 − 71.14 | 19.30 |
| Volume expansion, quasi-harmonic over volume (10⁻⁶/K) | the two theories | 71.14 − 90.44 | −19.30 |
| Volume expansion, quasi-harmonic over volume (10⁻⁶/K) | the fit's range | 94.81 − 90.44 | 4.37 |
| Grüneisen parameter, αBV/Cv | supercell, mesh and strain | 1.60 − 1.51 | 0.09 |
| Grüneisen parameter, αBV/Cv | the two theories | 19.30 × 0.0213, which is BV/Cv in 10⁶ K | 0.41 |
| Cp (J/(K mol of atoms)) | supercell, mesh and strain | 21.32 − 21.25 | 0.07 |
| Cp (J/(K mol of atoms)) | the expansion's bar | 2 × 19.70/71.14 × 0.69, which is Cp − Cv | 0.38 |
| Vibrational entropy (J/(K mol of atoms)) | supercell, mesh and strain | 33.26 − 33.25 | 0.01 |
| Static bulk modulus (GPa) | supercell, mesh and strain | 34.53 − 34.50 | 0.03 |
| Bulk modulus, quasi-harmonic over volume (GPa) | the fit's range | 28.69 − 29.21 | −0.52 |

A value's bar is the root of the sum of the squares of its changes, and at least one in the last place that is printed.

### The polymorph's values

| At 300 K | Value | Error bar | The bar covers |
| --- | --- | --- | --- |
| Volume expansion, first order (10⁻⁶/K) | 71.1 | ±19.7 | supercell, mesh and strain; the two theories |
| Volume expansion, quasi-harmonic over volume (10⁻⁶/K) | 90.4 | ±19.8 | the two theories; the fit's range |
| Grüneisen parameter, αBV/Cv | 1.51 | ±0.42 | supercell, mesh and strain; the two theories |
| Cp (J/(K mol of atoms)) | 21.25 | ±0.39 | supercell, mesh and strain; the expansion's bar |
| Vibrational entropy (J/(K mol of atoms)) | 33.25 | ±0.01 | supercell, mesh and strain |
| Static bulk modulus (GPa) | 34.5 | ±0.1 | supercell, mesh and strain |
| Bulk modulus, quasi-harmonic over volume (GPa) | 29.2 | ±0.5 | the fit's range |
| Cp (J/(g K)) | 0.359 | ±0.007 | supercell, mesh and strain; the expansion's bar |
| Debye temperature of the hot limit, from the mean square frequency (K) | 725 | not calculated | nothing |

The linear expansion of S155 at 300 K, to first order and in 10⁻⁶/K, is:

| Run | Along a | Along b | Along c | Least principal value | Middle | Greatest |
| --- | --- | --- | --- | --- | --- | --- |
| Main | 24.9 | 28.1 | 15.6 | 13.1 | 25.7 | 32.3 |
| Repeated with other settings | 20.2 | 33.6 | 20.4 | 18.5 | 22.1 | 34.5 |

As a test, six supercells were drawn from the harmonic phonons' own distribution of displacements, with zero-point motion. This is the rms force that the harmonic constants miss in them, as a share of the whole, at the first of 100, 300 and 600 K where it passes 40%. The test's supercell is smaller than the phonons', and has harmonic constants of its own. A large share need not shift an element's mean frequency much.

| T (K) | All atoms of S155 | O | Na | P | V | As | Nb | Cs |
| --- | --- | --- | --- | --- | --- | --- | --- | --- |
| 300 | 41% | 49% | 35% | 25% | 23% | 27% | 30% | 44% |

No bar covers anharmonicity beyond the quasi-harmonic level or the functional's error. In S155 41% of the rms force at 300 K isn't harmonic, so its values at that temperature and above are rough. No separate long-range electric term is added to the phonons, so the splitting of longitudinal from transverse optical modes is missing at Γ and rough near it. Values above room temperature assume that the phase survives.

## Thermal conductivity of the lattice of polymorph S155

The phonons here are calculated in the learned interatomic potential that was used for the structure search.

Phonons carry heat in two ways. Each mode travels as a particle until it is scattered, which gives κ = Σ c·v·v·τ/V from its heat capacity c, group velocity v and lifetime τ. Where branches lie closer together than their widths, heat also passes between them like a wave. That second part, the coherence, comes from the terms of the Green–Kubo formula that join two different branches at one wave vector, each weighted by a Lorentzian of their difference in frequency with the sum of their widths. It is negligible in simple crystals, but its share grows with temperature, and it can dominate in large or soft cells. Both need the modes' widths, and so the cubic part of the energy.

### Polymorph S155

The structure (48 atoms in the primitive cell) is at rest in the potential, and its harmonic constants come from a supercell of 1872 atoms.

#### How anharmonic it is

Six supercells were drawn at each temperature from the harmonic phonons' own distribution of displacements, with zero-point motion and without modes under 0.3 THz. The measure is the rms of the force that the harmonic constants miss, over the rms of the whole force. The test's supercell is smaller than the phonons', and has harmonic constants of its own. Perturbation theory is taken here to be rough where that passes 0.4.

| T (K) | All atoms | O | Na | P | V | As | Nb | Cs |
| --- | --- | --- | --- | --- | --- | --- | --- | --- |
| 100 | 0.217 | 0.236 | 0.270 | 0.205 | 0.161 | 0.232 | 0.186 | 0.239 |
| 300 | 0.409 | 0.493 | 0.351 | 0.253 | 0.227 | 0.270 | 0.304 | 0.443 |
| 600 | 0.620 | 0.721 | 0.490 | 0.322 | 0.314 | 0.458 | 0.358 | 0.676 |

#### Third-order force constants

Each atom of the primitive cell was moved by ±0.03 Å along each axis, together with each atom within 6.06 Å of it, in a supercell of 192 atoms. That took 73,512 supercells. From the force F on a third atom, Φ = −[F(+,+) − F(+,−) − F(−,+) + F(−,−)]/(4h²), where h is the step. The constants were kept for the 41,016 ordered sets of three atoms, the first in the primitive cell, that all lie within that range of one another. They should not depend on the order of the three, and averaging over the orders changed them by 0.31%. They should also sum to zero over any one atom, since moving the whole crystal costs nothing. The cut-off breaks that rule slightly, and restoring it changed them by 0.38%.

#### Widths

A mode decays into two others, or merges with one, at a rate given by the golden rule, and its width is that rate over 2π. The sum runs over a mesh of 90 wave vectors, of which 46 are distinct, with tetrahedra for the conservation of energy. Natural isotopes add a width that doesn't depend on temperature. Widths here are full widths in THz, and a lifetime is τ = 1/(2π × width). These are the optical modes at Γ. The rule fails for a mode that is wider than its frequency, and overstates the isotopes' width in a flat branch. No separate long-range electric term is added to the phonons, so the splitting of longitudinal from transverse optical modes is missing at Γ and rough near it.

| Mode | THz | Width at 100 K | 300 K | 600 K | From isotopes | Lifetime at 300 K (ps) |
| --- | --- | --- | --- | --- | --- | --- |
| 4 | 0.62 | 0.1338 | 0.4186 | overdamped | 0.0000 | 0.380 |
| 5 | 0.88 | 0.0381 | 0.1222 | 0.2461 | 0.0000 | 1.30 |
| 6 | 0.92 | 0.1022 | 0.3209 | 0.6449 | 0.0000 | 0.496 |
| 7 | 1.03 | 0.1019 | 0.3240 | 0.6519 | 0.0000 | 0.491 |
| 8 | 1.04 | 0.1126 | 0.3497 | 0.7021 | 0.0000 | 0.455 |
| 9 | 1.17 | 0.0595 | 0.1873 | 0.3764 | 0.0000 | 0.850 |
| 10 | 1.22 | 0.0371 | 0.1235 | 0.2498 | 0.0000 | 1.29 |
| 11 | 1.25 | 0.0269 | 0.0864 | 0.1740 | 0.0000 | 1.84 |
| 12 | 1.32 | 0.0636 | 0.1975 | 0.3964 | 0.0000 | 0.806 |
| 13 | 1.35 | 0.0328 | 0.1059 | 0.2134 | 0.0000 | 1.50 |
| 14 | 1.39 | 0.0395 | 0.1277 | 0.2573 | 0.0000 | 1.25 |
| 15 | 1.42 | 0.0543 | 0.1745 | 0.3515 | 0.0000 | 0.912 |
| 16 | 1.45 | 0.0423 | 0.1351 | 0.2719 | 0.0000 | 1.18 |
| 17 | 1.51 | 0.0522 | 0.1644 | 0.3305 | 0.0000 | 0.968 |
| 18 | 1.54 | 0.0546 | 0.1718 | 0.3453 | 0.0000 | 0.926 |
| 19 | 1.55 | 0.0369 | 0.1194 | 0.2407 | 0.0000 | 1.33 |
| 20 | 1.62 | 0.0483 | 0.1572 | 0.3170 | 0.0000 | 1.01 |
| 21 | 1.65 | 0.0701 | 0.2207 | 0.4438 | 0.0000 | 0.721 |
| 22 | 1.66 | 0.0543 | 0.1708 | 0.3434 | 0.0000 | 0.932 |
| 23 | 1.70 | 0.0575 | 0.1802 | 0.3621 | 0.0000 | 0.883 |
| 24 | 1.75 | 0.0706 | 0.2210 | 0.4439 | 0.0000 | 0.720 |
| 25 | 1.77 | 0.0508 | 0.1609 | 0.3236 | 0.0000 | 0.989 |
| 26 | 1.77 | 0.0510 | 0.1605 | 0.3227 | 0.0000 | 0.991 |
| 27 | 1.79 | 0.0655 | 0.2029 | 0.4071 | 0.0000 | 0.785 |
| 28 | 1.87 | 0.0518 | 0.1619 | 0.3253 | 0.0000 | 0.983 |
| 29 | 1.88 | 0.0453 | 0.1431 | 0.2879 | 0.0000 | 1.11 |
| 30 | 1.95 | 0.0473 | 0.1492 | 0.3000 | 0.0000 | 1.07 |
| 31 | 1.98 | 0.0618 | 0.1934 | 0.3885 | 0.0000 | 0.823 |
| 32 | 1.99 | 0.0846 | 0.2596 | 0.5206 | 0.0000 | 0.613 |
| 33 | 2.02 | 0.0440 | 0.1375 | 0.2763 | 0.0000 | 1.16 |
| 34 | 2.08 | 0.0774 | 0.2385 | 0.4785 | 0.0000 | 0.667 |
| 35 | 2.11 | 0.0621 | 0.1947 | 0.3912 | 0.0000 | 0.818 |
| 36 | 2.17 | 0.1588 | 0.4846 | 0.9713 | 0.0000 | 0.328 |
| 37 | 2.19 | 0.0721 | 0.2234 | 0.4484 | 0.0000 | 0.712 |
| 38 | 2.23 | 0.0822 | 0.2527 | 0.5071 | 0.0000 | 0.630 |
| 39 | 2.26 | 0.0857 | 0.2644 | 0.5306 | 0.0000 | 0.602 |
| 40 | 2.30 | 0.0522 | 0.1626 | 0.3265 | 0.0000 | 0.979 |
| 41 | 2.31 | 0.1230 | 0.3772 | 0.7563 | 0.0000 | 0.422 |
| 42 | 2.40 | 0.0820 | 0.2503 | 0.5018 | 0.0000 | 0.636 |
| 43 | 2.42 | 0.0776 | 0.2398 | 0.4814 | 0.0000 | 0.664 |
| 44 | 2.45 | 0.0950 | 0.2912 | 0.5838 | 0.0000 | 0.547 |
| 45 | 2.58 | 0.0935 | 0.2864 | 0.5744 | 0.0000 | 0.556 |
| 46 | 2.62 | 0.1077 | 0.3292 | 0.6598 | 0.0000 | 0.484 |
| 47 | 2.69 | 0.0979 | 0.3001 | 0.6020 | 0.0000 | 0.530 |
| 48 | 2.70 | 0.1410 | 0.4290 | 0.8597 | 0.0000 | 0.371 |
| 49 | 2.72 | 0.0887 | 0.2713 | 0.5440 | 0.0000 | 0.587 |
| 50 | 2.78 | 0.2230 | 0.6755 | 1.3533 | 0.0000 | 0.236 |
| 51 | 2.85 | 0.1393 | 0.4201 | 0.8411 | 0.0001 | 0.379 |
| 52 | 2.94 | 0.1383 | 0.4179 | 0.8369 | 0.0000 | 0.381 |
| 53 | 2.98 | 0.1229 | 0.3732 | 0.7478 | 0.0001 | 0.426 |
| 54 | 3.03 | 0.1723 | 0.5562 | 1.1222 | 0.0001 | 0.286 |
| 55 | 3.04 | 0.1389 | 0.4299 | 0.8633 | 0.0001 | 0.370 |
| 56 | 3.15 | 0.1714 | 0.5169 | 1.0349 | 0.0001 | 0.308 |
| 57 | 3.24 | 0.1707 | 0.5162 | 1.0337 | 0.0000 | 0.308 |
| 58 | 3.28 | 0.1759 | 0.5658 | 1.1413 | 0.0001 | 0.281 |
| 59 | 3.31 | 0.1296 | 0.3941 | 0.7901 | 0.0002 | 0.404 |
| 60 | 3.32 | 0.1010 | 0.3036 | 0.6079 | 0.0002 | 0.524 |
| 61 | 3.42 | 0.1296 | 0.3958 | 0.7938 | 0.0001 | 0.402 |
| 62 | 3.46 | 0.1353 | 0.4123 | 0.8267 | 0.0001 | 0.386 |
| 63 | 3.52 | 0.0794 | 0.2382 | 0.4768 | 0.0001 | 0.668 |
| 64 | 3.64 | 0.1139 | 0.3433 | 0.6875 | 0.0001 | 0.464 |
| 65 | 3.69 | 0.1268 | 0.3822 | 0.7655 | 0.0002 | 0.416 |
| 66 | 3.73 | 0.1400 | 0.4148 | 0.8291 | 0.0002 | 0.384 |
| 67 | 3.80 | 0.1109 | 0.3313 | 0.6631 | 0.0001 | 0.480 |
| 68 | 3.83 | 0.0992 | 0.2943 | 0.5888 | 0.0002 | 0.541 |
| 69 | 3.96 | 0.1048 | 0.3115 | 0.6232 | 0.0001 | 0.511 |
| 70 | 4.03 | 0.1044 | 0.3159 | 0.6337 | 0.0001 | 0.504 |
| 71 | 4.04 | 0.1048 | 0.3171 | 0.6363 | 0.0002 | 0.502 |
| 72 | 4.19 | 0.1299 | 0.3792 | 0.7572 | 0.0011 | 0.418 |
| 73 | 4.24 | 0.1248 | 0.3659 | 0.7306 | 0.0001 | 0.435 |
| 74 | 4.31 | 0.1129 | 0.3312 | 0.6617 | 0.0032 | 0.476 |
| 75 | 4.41 | 0.1216 | 0.3604 | 0.7210 | 0.0002 | 0.441 |
| 76 | 4.57 | 0.1243 | 0.3604 | 0.7190 | 0.0024 | 0.439 |
| 77 | 4.66 | 0.1571 | 0.4651 | 0.9303 | 0.0005 | 0.342 |
| 78 | 4.68 | 0.1503 | 0.4606 | 0.9279 | 0.0004 | 0.345 |
| 79 | 4.74 | 0.1514 | 0.4557 | 0.9133 | 0.0001 | 0.349 |
| 80 | 4.83 | 0.0907 | 0.2723 | 0.5466 | 0.0003 | 0.584 |
| 81 | 5.21 | 0.1423 | 0.4525 | 0.9167 | 0.0001 | 0.352 |
| 82 | 5.26 | 0.1870 | 0.5602 | 1.1223 | 0.0001 | 0.284 |
| 83 | 6.08 | 0.1510 | 0.4603 | 0.9252 | 0.0000 | 0.346 |
| 84 | 6.20 | 0.1535 | 0.4465 | 0.8942 | 0.0000 | 0.356 |
| 85 | 6.31 | 0.3923 | 1.1216 | 2.2472 | 0.0001 | 0.142 |
| 86 | 6.44 | 0.1246 | 0.3503 | 0.6974 | 0.0002 | 0.454 |
| 87 | 6.59 | 0.0885 | 0.2578 | 0.5158 | 0.0000 | 0.617 |
| 88 | 6.82 | 0.0724 | 0.2046 | 0.4075 | 0.0000 | 0.778 |
| 89 | 7.27 | 0.0930 | 0.2648 | 0.5285 | 0.0004 | 0.600 |
| 90 | 7.60 | 0.1180 | 0.3363 | 0.6710 | 0.0000 | 0.473 |
| 91 | 8.50 | 0.0895 | 0.2252 | 0.4421 | 0.0154 | 0.661 |
| 92 | 8.67 | 0.0603 | 0.1556 | 0.3064 | 0.0057 | 0.987 |
| 93 | 8.82 | 0.0635 | 0.1625 | 0.3196 | 0.0055 | 0.947 |
| 94 | 8.86 | 0.0419 | 0.1148 | 0.2278 | 0.0033 | 1.35 |
| 95 | 9.04 | 0.0597 | 0.1553 | 0.3059 | 0.0034 | 1.00 |
| 96 | 9.12 | 0.0646 | 0.1636 | 0.3212 | 0.0081 | 0.927 |
| 97 | 9.22 | 0.0517 | 0.1465 | 0.2915 | 0.0023 | 1.07 |
| 98 | 9.50 | 0.0390 | 0.1071 | 0.2127 | 0.0061 | 1.41 |
| 99 | 9.54 | 0.0606 | 0.1529 | 0.3004 | 0.0051 | 1.01 |
| 100 | 9.61 | 0.0455 | 0.1211 | 0.2397 | 0.0034 | 1.28 |
| 101 | 9.62 | 0.0562 | 0.1475 | 0.2912 | 0.0012 | 1.07 |
| 102 | 9.78 | 0.0657 | 0.1675 | 0.3290 | 0.0049 | 0.923 |
| 103 | 9.83 | 0.0989 | 0.2466 | 0.4830 | 0.0020 | 0.640 |
| 104 | 9.93 | 0.0794 | 0.1997 | 0.3914 | 0.0049 | 0.778 |
| 105 | 10.05 | 0.0351 | 0.0954 | 0.1893 | 0.0007 | 1.66 |
| 106 | 10.14 | 0.0550 | 0.1393 | 0.2737 | 0.0038 | 1.11 |
| 107 | 10.55 | 0.0201 | 0.0542 | 0.1072 | 0.0097 | 2.49 |
| 108 | 10.84 | 0.0187 | 0.0507 | 0.1008 | 0.0012 | 3.06 |
| 109 | 10.87 | 0.0183 | 0.0471 | 0.0926 | 0.0006 | 3.34 |
| 110 | 11.12 | 0.1134 | 0.2472 | 0.4758 | 0.0042 | 0.633 |
| 111 | 11.27 | 0.0277 | 0.0696 | 0.1367 | 0.0003 | 2.28 |
| 112 | 11.42 | 0.0559 | 0.1289 | 0.2500 | 0.0005 | 1.23 |
| 113 | 11.65 | 0.0201 | 0.0522 | 0.1033 | 0.0236 | 2.10 |
| 114 | 11.73 | 0.0309 | 0.0759 | 0.1486 | 0.0002 | 2.09 |
| 115 | 11.92 | 0.0224 | 0.0632 | 0.1290 | 0.0000 | 2.52 |
| 116 | 12.43 | 0.0423 | 0.1003 | 0.2006 | 0.0066 | 1.49 |
| 117 | 12.64 | 0.1303 | 0.3143 | 0.6215 | 0.1553 | 0.339 |
| 118 | 16.49 | 0.0372 | 0.0741 | 0.1390 | 0.0683 | 1.12 |
| 119 | 16.85 | 0.0318 | 0.0611 | 0.1138 | 0.0623 | 1.29 |
| 120 | 17.34 | 0.0322 | 0.0629 | 0.1179 | 0.1267 | 0.839 |
| 121 | 21.56 | 0.0173 | 0.0704 | 0.1500 | 0.0092 | 2.00 |
| 122 | 21.85 | 0.0121 | 0.0469 | 0.0996 | 0.0000 | 3.39 |
| 123 | 21.96 | 0.0163 | 0.0496 | 0.1014 | 0.0139 | 2.50 |
| 124 | 22.07 | 0.0136 | 0.0493 | 0.1030 | 0.0124 | 2.58 |
| 125 | 22.26 | 0.0132 | 0.0432 | 0.0893 | 0.0041 | 3.37 |
| 126 | 22.74 | 0.0251 | 0.0815 | 0.1665 | 0.0191 | 1.58 |
| 127 | 23.62 | 0.0291 | 0.0885 | 0.1787 | 0.0000 | 1.80 |
| 128 | 23.88 | 0.0232 | 0.0714 | 0.1446 | 0.0150 | 1.84 |
| 129 | 24.01 | 0.0183 | 0.0423 | 0.0818 | 0.0008 | 3.69 |
| 130 | 24.08 | 0.0130 | 0.0415 | 0.0843 | 0.0105 | 3.06 |
| 131 | 24.15 | 0.0179 | 0.0569 | 0.1156 | 0.0183 | 2.12 |
| 132 | 24.19 | 0.0212 | 0.0545 | 0.1071 | 0.0033 | 2.75 |
| 133 | 24.45 | 0.0166 | 0.0417 | 0.0810 | 0.0761 | 1.35 |
| 134 | 24.51 | 0.0145 | 0.0386 | 0.0757 | 0.0274 | 2.41 |
| 135 | 24.58 | 0.0259 | 0.0750 | 0.1496 | 0.0069 | 1.94 |
| 136 | 24.68 | 0.0207 | 0.0552 | 0.1083 | 0.0476 | 1.55 |
| 137 | 24.74 | 0.0618 | 0.1573 | 0.3085 | 0.0343 | 0.831 |
| 138 | 24.92 | 0.0496 | 0.1089 | 0.2048 | 0.1190 | 0.698 |
| 139 | 24.95 | 0.0489 | 0.1036 | 0.1933 | 0.0360 | 1.14 |
| 140 | 25.34 | 0.0823 | 0.2093 | 0.4053 | 0.0015 | 0.755 |
| 141 | 27.77 | 0.0113 | 0.0509 | 0.1110 | the rule fails | none |
| 142 | 29.88 | 0.0400 | 0.1267 | 0.2572 | 0.0189 | 1.09 |
| 143 | 30.28 | 0.0210 | 0.0501 | 0.0957 | 0.0180 | 2.34 |
| 144 | 30.88 | 0.0505 | 0.1147 | 0.2161 | 0.0686 | 0.868 |

Over the whole mesh at 300 K, with the branches numbered by frequency and the means weighted by heat capacity:

| Branch | Mean THz | Heat capacity (kJ/(m³ K)) | Mean speed (km/s) | Mean width (THz) | Particle conductivity (mW/(m K)) |
| --- | --- | --- | --- | --- | --- |
| 1 | 0.53 | 13.5 | 0.651 | 0.2335 | 9.0 |
| 2 | 0.68 | 13.5 | 0.798 | 0.1390 | 12.0 |
| 3 | 0.78 | 13.5 | 0.694 | 0.1538 | 4.6 |
| 4 | 0.87 | 13.6 | 0.553 | 0.1746 | 3.4 |
| 5 | 0.95 | 13.6 | 0.492 | 0.1810 | 1.5 |
| 6 | 1.02 | 13.6 | 0.478 | 0.1833 | 1.8 |
| 7 | 1.09 | 13.6 | 0.370 | 0.2055 | 0.6 |
| 8 | 1.14 | 13.6 | 0.338 | 0.1942 | 0.6 |
| 9 | 1.19 | 13.6 | 0.261 | 0.1717 | 0.4 |
| 10 | 1.23 | 13.6 | 0.294 | 0.1596 | 0.5 |
| 11 | 1.28 | 13.6 | 0.256 | 0.1593 | 0.4 |
| 12 | 1.32 | 13.6 | 0.240 | 0.1614 | 0.4 |
| 13 | 1.35 | 13.6 | 0.208 | 0.1543 | 0.3 |
| 14 | 1.39 | 13.6 | 0.211 | 0.1539 | 0.3 |
| 15 | 1.42 | 13.6 | 0.203 | 0.1636 | 0.2 |
| 16 | 1.45 | 13.6 | 0.218 | 0.1631 | 0.4 |
| 17 | 1.49 | 13.6 | 0.203 | 0.1658 | 0.2 |
| 18 | 1.52 | 13.6 | 0.196 | 0.1742 | 0.2 |
| 19 | 1.55 | 13.6 | 0.219 | 0.1744 | 0.3 |
| 20 | 1.59 | 13.6 | 0.243 | 0.1796 | 0.3 |
| 21 | 1.62 | 13.6 | 0.215 | 0.1862 | 0.2 |
| 22 | 1.66 | 13.6 | 0.235 | 0.1830 | 0.3 |
| 23 | 1.69 | 13.6 | 0.211 | 0.1967 | 0.2 |
| 24 | 1.73 | 13.6 | 0.229 | 0.1923 | 0.3 |
| 25 | 1.76 | 13.6 | 0.229 | 0.1972 | 0.2 |
| 26 | 1.80 | 13.6 | 0.203 | 0.1927 | 0.2 |
| 27 | 1.83 | 13.6 | 0.225 | 0.2070 | 0.2 |
| 28 | 1.87 | 13.6 | 0.229 | 0.2163 | 0.2 |
| 29 | 1.91 | 13.6 | 0.219 | 0.2061 | 0.2 |
| 30 | 1.95 | 13.6 | 0.225 | 0.2089 | 0.3 |
| 31 | 1.98 | 13.6 | 0.242 | 0.2312 | 0.3 |
| 32 | 2.02 | 13.5 | 0.241 | 0.2200 | 0.3 |
| 33 | 2.05 | 13.5 | 0.223 | 0.2166 | 0.2 |
| 34 | 2.09 | 13.5 | 0.228 | 0.2266 | 0.2 |
| 35 | 2.13 | 13.5 | 0.202 | 0.2392 | 0.2 |
| 36 | 2.17 | 13.5 | 0.232 | 0.2446 | 0.2 |
| 37 | 2.21 | 13.5 | 0.211 | 0.2427 | 0.2 |
| 38 | 2.24 | 13.5 | 0.214 | 0.2513 | 0.2 |
| 39 | 2.28 | 13.5 | 0.196 | 0.2388 | 0.2 |
| 40 | 2.32 | 13.5 | 0.239 | 0.2408 | 0.2 |
| 41 | 2.36 | 13.5 | 0.229 | 0.2851 | 0.2 |
| 42 | 2.41 | 13.5 | 0.285 | 0.2954 | 0.3 |
| 43 | 2.46 | 13.5 | 0.255 | 0.3262 | 0.2 |
| 44 | 2.51 | 13.5 | 0.254 | 0.3297 | 0.2 |
| 45 | 2.57 | 13.5 | 0.213 | 0.3430 | 0.1 |
| 46 | 2.63 | 13.5 | 0.218 | 0.3226 | 0.1 |
| 47 | 2.68 | 13.5 | 0.211 | 0.3378 | 0.1 |
| 48 | 2.74 | 13.5 | 0.211 | 0.3554 | 0.1 |
| 49 | 2.80 | 13.4 | 0.213 | 0.3942 | 0.1 |
| 50 | 2.85 | 13.4 | 0.241 | 0.4019 | 0.1 |
| 51 | 2.92 | 13.4 | 0.275 | 0.4247 | 0.2 |
| 52 | 2.99 | 13.4 | 0.238 | 0.4131 | 0.1 |
| 53 | 3.04 | 13.4 | 0.191 | 0.4293 | 0.1 |
| 54 | 3.09 | 13.4 | 0.199 | 0.4707 | 0.1 |
| 55 | 3.13 | 13.4 | 0.241 | 0.4519 | 0.1 |
| 56 | 3.20 | 13.4 | 0.194 | 0.4775 | 0.1 |
| 57 | 3.26 | 13.4 | 0.200 | 0.4539 | 0.1 |
| 58 | 3.31 | 13.4 | 0.194 | 0.4169 | 0.1 |
| 59 | 3.35 | 13.3 | 0.187 | 0.4205 | 0.1 |
| 60 | 3.41 | 13.3 | 0.279 | 0.4080 | 0.2 |
| 61 | 3.49 | 13.3 | 0.259 | 0.3937 | 0.2 |
| 62 | 3.58 | 13.3 | 0.341 | 0.3667 | 0.3 |
| 63 | 3.65 | 13.3 | 0.275 | 0.3438 | 0.2 |
| 64 | 3.72 | 13.3 | 0.248 | 0.3500 | 0.2 |
| 65 | 3.77 | 13.3 | 0.242 | 0.3661 | 0.1 |
| 66 | 3.84 | 13.2 | 0.354 | 0.3653 | 0.3 |
| 67 | 3.90 | 13.2 | 0.301 | 0.3341 | 0.2 |
| 68 | 3.97 | 13.2 | 0.303 | 0.3305 | 0.2 |
| 69 | 4.05 | 13.2 | 0.294 | 0.3596 | 0.2 |
| 70 | 4.10 | 13.2 | 0.253 | 0.3361 | 0.2 |
| 71 | 4.17 | 13.2 | 0.297 | 0.3552 | 0.2 |
| 72 | 4.23 | 13.2 | 0.235 | 0.3699 | 0.1 |
| 73 | 4.31 | 13.1 | 0.160 | 0.3452 | 0.1 |
| 74 | 4.39 | 13.1 | 0.189 | 0.3818 | 0.1 |
| 75 | 4.47 | 13.1 | 0.265 | 0.3505 | 0.2 |
| 76 | 4.57 | 13.1 | 0.128 | 0.3685 | 0.0 |
| 77 | 4.64 | 13.1 | 0.258 | 0.3937 | 0.1 |
| 78 | 4.71 | 13.0 | 0.219 | 0.4700 | 0.1 |
| 79 | 4.80 | 13.0 | 0.309 | 0.3835 | 0.2 |
| 80 | 4.92 | 13.0 | 0.294 | 0.4301 | 0.2 |
| 81 | 5.11 | 12.9 | 0.314 | 0.3814 | 0.2 |
| 82 | 5.25 | 12.9 | 0.271 | 0.6001 | 0.1 |
| 83 | 6.06 | 12.6 | 0.253 | 0.4313 | 0.1 |
| 84 | 6.18 | 12.6 | 0.196 | 0.4868 | 0.1 |
| 85 | 6.33 | 12.6 | 0.257 | 0.7156 | 0.1 |
| 86 | 6.45 | 12.5 | 0.249 | 0.7152 | 0.1 |
| 87 | 6.66 | 12.4 | 0.289 | 0.2993 | 0.2 |
| 88 | 6.81 | 12.4 | 0.269 | 0.2294 | 0.3 |
| 89 | 7.31 | 12.2 | 0.244 | 0.2726 | 0.2 |
| 90 | 7.66 | 12.1 | 0.227 | 0.3309 | 0.1 |
| 91 | 8.50 | 11.7 | 0.146 | 0.1941 | 0.1 |
| 92 | 8.59 | 11.7 | 0.335 | 0.1713 | 0.5 |
| 93 | 8.74 | 11.6 | 0.271 | 0.1056 | 0.6 |
| 94 | 8.83 | 11.6 | 0.146 | 0.1562 | 0.1 |
| 95 | 9.01 | 11.5 | 0.179 | 0.1612 | 0.1 |
| 96 | 9.11 | 11.5 | 0.165 | 0.1403 | 0.2 |
| 97 | 9.22 | 11.4 | 0.245 | 0.1729 | 0.3 |
| 98 | 9.49 | 11.3 | 0.126 | 0.1222 | 0.1 |
| 99 | 9.55 | 11.3 | 0.144 | 0.1395 | 0.1 |
| 100 | 9.61 | 11.3 | 0.217 | 0.1293 | 0.3 |
| 101 | 9.69 | 11.2 | 0.231 | 0.1465 | 0.3 |
| 102 | 9.78 | 11.2 | 0.186 | 0.2251 | 0.1 |
| 103 | 9.85 | 11.2 | 0.249 | 0.1720 | 0.3 |
| 104 | 9.93 | 11.1 | 0.255 | 0.1402 | 0.3 |
| 105 | 10.00 | 11.1 | 0.244 | 0.1371 | 0.3 |
| 106 | 10.11 | 11.0 | 0.260 | 0.1436 | 0.3 |
| 107 | 10.54 | 10.8 | 0.257 | 0.0608 | 0.8 |
| 108 | 10.73 | 10.8 | 0.386 | 0.0490 | 2.2 |
| 109 | 10.94 | 10.7 | 0.210 | 0.0660 | 0.4 |
| 110 | 11.08 | 10.6 | 0.235 | 0.1093 | 0.4 |
| 111 | 11.23 | 10.5 | 0.090 | 0.1093 | 0.1 |
| 112 | 11.36 | 10.5 | 0.159 | 0.1239 | 0.1 |
| 113 | 11.65 | 10.3 | 0.078 | 0.0767 | 0.1 |
| 114 | 11.81 | 10.2 | 0.245 | 0.0947 | 0.5 |
| 115 | 11.97 | 10.2 | 0.228 | 0.0674 | 0.5 |
| 116 | 12.40 | 9.9 | 0.272 | 0.1111 | 0.4 |
| 117 | 12.65 | 9.8 | 0.052 | 0.5029 | 0.0 |
| 118 | 16.49 | 7.9 | 0.081 | 0.1518 | 0.0 |
| 119 | 16.85 | 7.7 | 0.081 | 0.1212 | 0.0 |
| 120 | 17.34 | 7.5 | 0.062 | 0.1563 | 0.0 |
| 121 | 21.62 | 5.5 | 0.217 | 0.1016 | 0.2 |
| 122 | 21.93 | 5.4 | 0.258 | 0.0787 | 0.3 |
| 123 | 22.03 | 5.3 | 0.285 | 0.0696 | 0.4 |
| 124 | 22.19 | 5.2 | 0.433 | 0.0719 | 1.0 |
| 125 | 22.46 | 5.1 | 0.557 | 0.0798 | 1.6 |
| 126 | 22.75 | 5.0 | 0.381 | 0.0971 | 0.5 |
| 127 | 23.71 | 4.6 | 0.379 | 0.0850 | 0.5 |
| 128 | 23.87 | 4.6 | 0.327 | 0.0910 | 0.4 |
| 129 | 24.05 | 4.5 | 0.216 | 0.0999 | 0.2 |
| 130 | 24.12 | 4.5 | 0.211 | 0.0870 | 0.2 |
| 131 | 24.26 | 4.4 | 0.358 | 0.0956 | 0.5 |
| 132 | 24.42 | 4.4 | 0.279 | 0.0957 | 0.5 |
| 133 | 24.50 | 4.3 | 0.218 | 0.0924 | 0.2 |
| 134 | 24.62 | 4.3 | 0.250 | 0.1455 | 0.2 |
| 135 | 24.69 | 4.3 | 0.242 | 0.1103 | 0.2 |
| 136 | 24.76 | 4.2 | 0.336 | 0.1206 | 0.3 |
| 137 | 24.91 | 4.2 | 0.245 | 0.1640 | 0.5 |
| 138 | 24.97 | 4.2 | 0.234 | 0.1512 | 0.1 |
| 139 | 25.04 | 4.1 | 0.508 | 0.1375 | 0.9 |
| 140 | 25.46 | 4.0 | 0.425 | 0.2624 | 0.2 |
| 141 | 27.78 | 3.2 | 0.061 | the rule fails | 0.0 |
| 142 | 30.01 | 2.6 | 0.456 | 0.1262 | 0.3 |
| 143 | 30.44 | 2.5 | 0.577 | 0.0552 | 1.0 |
| 144 | 30.92 | 2.4 | 0.316 | 0.1863 | 0.1 |

The heat capacity comes to 1.62 MJ/(m³ K), and the last column to 0.0693 W/(m K). The mean mode moves at 0.26 km/s and has a width of 0.26 THz, against a mean spacing between branches of 31.08/144 = 0.22 THz. Weighted by the particle conductivity, the median speed is 0.70 km/s, the median lifetime 1.7 ps and the median mean free path 1.2 nm.

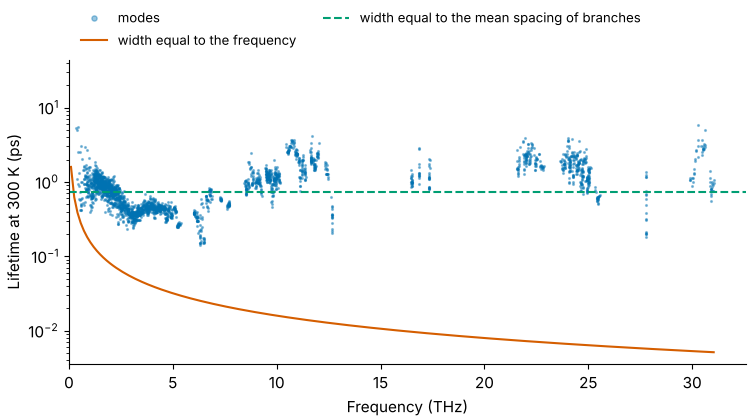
The lifetimes at 300 K of 2,500 modes of S155, picked at random from the mesh's distinct wave vectors. Modes below the dashed line overlap their neighbours, as do some above it where branches crowd. Below the solid line a mode would hardly oscillate, and none of those drawn lies there. The short lifetimes in flat branches from 27.8 THz up are probably artefacts of the rule for isotopes, which fails there.

#### The conductivity

Conductivities are in W/(m K). x, y and z are the Cartesian axes in which the conventional cell's unit vectors are a = (1.000, 0.000, 0.000), b = (0.008, 1.000, 0.000), c = (0.005, 0.290, 0.957).

| T (K) | xx | yy | zz | yz | xz | xy | Mean as particles | Mean between branches | Mean in total | Width ÷ frequency, capped at 100%, mean by heat capacity |
| --- | --- | --- | --- | --- | --- | --- | --- | --- | --- | --- |
| 50 | 0.456 | 0.425 | 0.377 | 0.020 | −0.004 | −0.008 | 0.303 | 0.116 | 0.419 | 2.0% |
| 100 | 0.355 | 0.348 | 0.346 | 0.018 | −0.005 | −0.005 | 0.153 | 0.196 | 0.350 | 3.7% |
| 150 | 0.340 | 0.337 | 0.346 | 0.018 | −0.005 | −0.005 | 0.109 | 0.232 | 0.341 | 5.2% |
| 200 | 0.338 | 0.336 | 0.350 | 0.018 | −0.004 | −0.006 | 0.089 | 0.252 | 0.341 | 6.6% |
| 300 | 0.347 | 0.338 | 0.358 | 0.017 | −0.003 | −0.006 | 0.069 | 0.278 | 0.348 | 9.0% |
| 400 | 0.355 | 0.342 | 0.365 | 0.017 | −0.003 | −0.007 | 0.058 | 0.295 | 0.354 | 11.4% |
| 500 | 0.361 | 0.344 | 0.369 | 0.016 | −0.002 | −0.007 | 0.051 | 0.307 | 0.358 | 13.8% |
| 600 | 0.365 | 0.345 | 0.372 | 0.015 | −0.002 | −0.007 | 0.045 | 0.316 | 0.361 | 16.2% |
| 750 | 0.368 | 0.347 | 0.376 | 0.014 | −0.002 | −0.007 | 0.038 | 0.326 | 0.364 | 19.8% |
| 900 | 0.370 | 0.349 | 0.379 | 0.013 | −0.002 | −0.007 | 0.032 | 0.334 | 0.366 | 23.3% |

At 300 K the principal values are 0.328, 0.346 and 0.370, and the terms between branches give 80% of the mean. From 300 to 600 K the mean goes as T to the power 0.05, where particles with a classical heat capacity would give −1. The value at 50 K hangs on few modes, and is the least sure.

With the heat capacity C, the mean conductivity gives the diffusivity κ/C, which sets how fast a change of temperature spreads, and the effusivity √(κC), which sets how much heat a surface takes up.

| T (K) | κ (W/(m K)) | C (MJ/(m³ K)) | Diffusivity (mm²/s) | Effusivity (W √s/(m² K)) |
| --- | --- | --- | --- | --- |
| 100 | 0.350 | 1.09 | 0.322 | 620 |
| 300 | 0.348 | 1.62 | 0.214 | 750 |
| 600 | 0.361 | 1.84 | 0.196 | 820 |

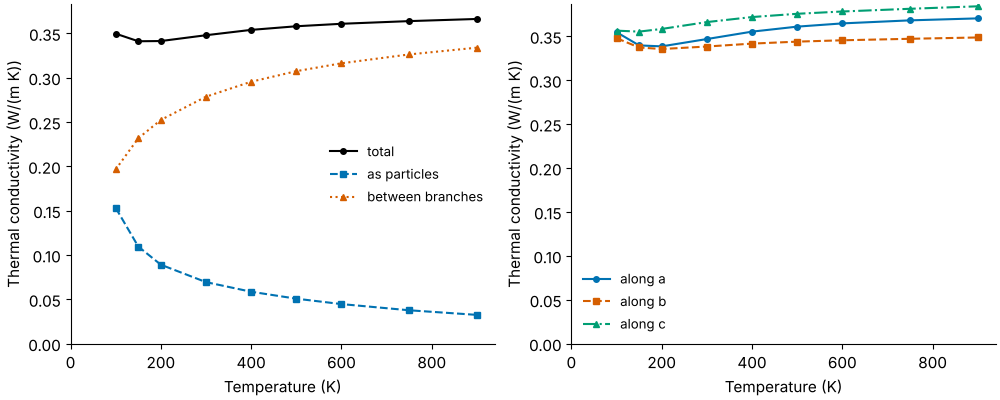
The lattice's thermal conductivity of S155, from the first run (on a mesh, with Lorentzian lines), as the mean over directions with its two parts (left), and in total along the conventional cell's axes (right).

#### Which phonons carry it

| Frequency (THz) | Particle conductivity at 300 K (mW/(m K)) |
| --- | --- |
| 0.00 to 1.55 | 37.0 |
| 1.55 to 3.10 | 7.0 |
| 3.10 to 4.66 | 3.5 |
| 4.66 to 6.21 | 1.1 |
| 6.21 to 7.76 | 1.0 |
| 7.76 to 9.31 | 1.9 |
| 9.31 to 10.86 | 5.1 |
| 10.86 to 12.42 | 2.3 |
| 12.42 to 13.97 | 0.2 |
| 13.97 to 15.52 | 0.0 |
| 15.52 to 17.07 | 0.1 |
| 17.07 to 18.62 | 0.0 |
| 18.62 to 20.18 | 0.0 |
| 20.18 to 21.73 | 0.2 |
| 21.73 to 23.28 | 3.7 |
| 23.28 to 24.83 | 3.1 |
| 24.83 to 26.38 | 1.7 |
| 26.38 to 27.94 | 0.0 |
| 27.94 to 29.49 | 0.0 |
| 29.49 to 31.04 | 1.5 |

| Mean free path up to (nm) | Share of the particle conductivity |
| --- | --- |
| 0.060 | 0.4% |
| 0.12 | 3.6% |
| 0.24 | 15.6% |
| 0.48 | 30.8% |
| 0.96 | 45.4% |
| 1.9 | 60.9% |
| 3.9 | 71.0% |
| 7.7 | 82.7% |

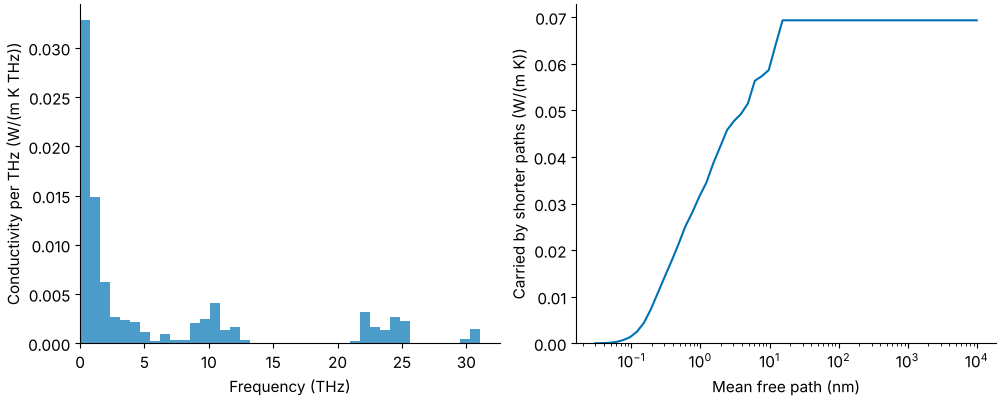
Which phonons of S155 carry the particle part of the conductivity at 300 K, by frequency (left) and accumulated over mean free path (right). Half of it comes from under 1.3 THz, and half from paths shorter than 1.2 nm.

Walls a distance L apart add a rate of about v/L to each mode. This is the mean conductivity with them, taking the terms between branches as unchanged, beside that of an isotopically pure crystal.

| T (K) | Large crystal | L = 10 nm | L = 30 nm | L = 100 nm | L = 1,000 nm | No isotopes |
| --- | --- | --- | --- | --- | --- | --- |
| 100 | 0.350 | 0.288 | 0.313 | 0.334 | 0.348 | 0.350 |
| 300 | 0.348 | 0.335 | 0.342 | 0.346 | 0.348 | 0.352 |
| 600 | 0.361 | 0.356 | 0.359 | 0.360 | 0.361 | 0.364 |

#### Convergence

At 300 K, as means over directions in W/(m K):

| Run | Wave vectors | Range of the constants (Å) | As particles | Between branches | Total |
| --- | --- | --- | --- | --- | --- |
| Main | 90 | 6.06 | 0.069 | 0.278 | 0.348 |
| Coarser mesh | 32 | 6.06 | 0.049 | 0.280 | 0.330 |
| Coarser mesh and shorter range | 32 | 4.97 | 0.048 | 0.281 | 0.329 |

The runs' differences give an error bar on the mean at 300 K. Where the finer mesh gives more, what a mesh misses is taken to go as its spacing.

| Source | Arithmetic | Change (W/(m K)) |
| --- | --- | --- |
| Mesh, carried on to an endless one | (0.348 − 0.330)/(∛(90/32) − 1) | 0.044 |
| Range of the constants | 0.329 − 0.330 | −0.001 |

The root of the sum of their squares is 0.044 W/(m K).

A finite mesh misses the longest sound waves, and relaxation times treat collisions that keep the crystal momentum as if they resisted the flow. Both tend to make the value too low, and leaving out four-phonon scattering and defects makes it too high.

### The polymorph's values

At 300 K the mean is 0.35 ± 0.04 W/(m K). That bar is the mean's alone, and covers the mesh and the range of the third-order constants, but those constants weren't tested against DFT for S155. It doesn't cover the harmonic supercell's size, four-phonon scattering, the shift of frequencies with temperature or defects, which may matter more.

At 300 K S155 conducts 0.347, 0.338 and 0.366 W/(m K) along its conventional axes a, b and c. Half of its particle part comes from mean free paths under 1.2 nm, and grains of 30 nm would bring the mean down to 0.342 W/(m K).

In S155 the modes' widths at 300 K average 9% of their frequencies, counting none as over 100%, and modes wider than their frequency hold 0.0% of the heat capacity. The theory takes the widths to be small, so the value is far rougher than its bar. In S155 41% of the rms force at 300 K isn't harmonic, so its values at that temperature and above are rough. No separate long-range electric term is added to the phonons, so the splitting of longitudinal from transverse optical modes is missing at Γ and rough near it. The values are for a perfect crystal, and assume that the phase survives at each temperature.

The terms between branches here have Lorentzian lines, which overstate the pairs of modes that lie far apart in frequency. A rough test took the modes as damped oscillators instead, with 16 wave vectors, a small supercell and the widths found before. At 300 K it lowers the mean conductivity of S155 by 8%, or 9% in the worst direction. So the values with Lorentzians are probably too high by about that much, which their bars don't cover.

Further known sources of error: the Lorentzian lines, which overstate the terms between branches.

## Powder patterns and thermal motion of polymorph S155

DFT here is VASP in r²SCAN+rVV10.

The phonons here are calculated in the learned interatomic potential that was used for the structure search.

A powder pattern is how a laboratory would recognise the phase. The lines' places follow from the cell by Bragg's law, λ = 2d sin θ, and their strengths from the structure factor F = Σ f·exp(−2π² g·U·g)·exp(2πi g·r), summed over the atoms. Here g is the reciprocal vector of length 1/d, r an atom's place, U its tensor of mean square displacements, and f its scattering strength. For X-rays f starts at the atomic number and falls with sin θ/λ, and for neutrons it's a fixed length, which doesn't grow with the atomic number. Both come from standard tables for neutral, natural atoms. The wavelength is set to λ = 1.5406 Å (copper Kα₁) throughout.

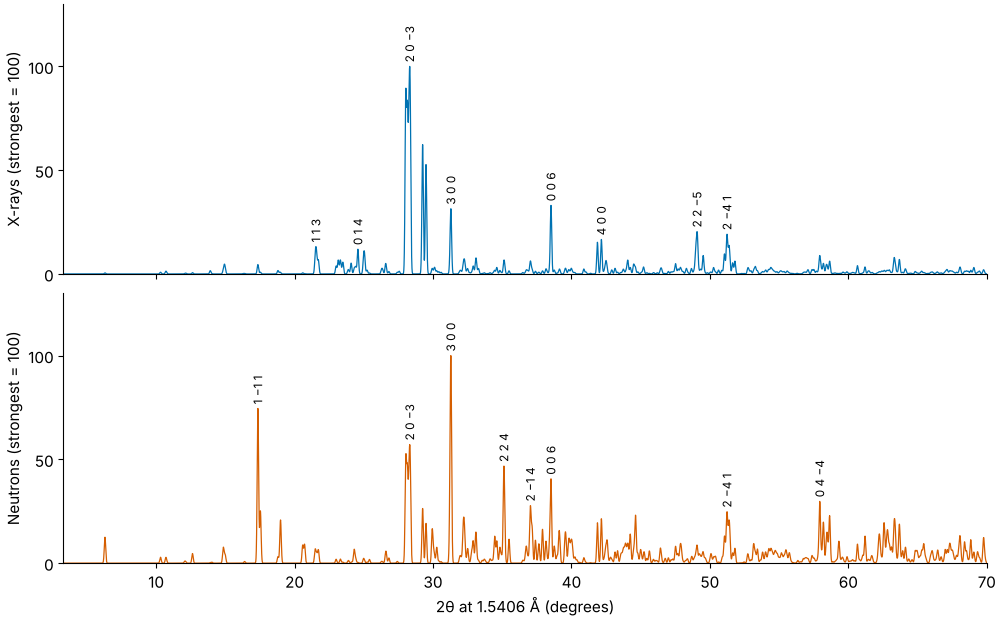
The calculated powder pattern of S155, for X-rays (top) and neutrons (bottom). Lines are given a full width of 0.12°, and some strong peaks are labelled, in the conventional cell of S155, by the reflection that adds the most at their top.

### Polymorph S155

DFT's static cell, in P1, has a = 8.495, b = 8.543 and c = 14.547 Å, with α = 73.2°, β = 89.7° and γ = 89.5°. The thermal strain comes from the learned potential's phonons in twelve strained cells. To first order it is the elastic compliance times Σ E·γ/V, where E is a mode's energy with its zero-point part, γ its Grüneisen tensor and V the volume. At 300 K that gives 0.85%, 0.94% and 0.55% along a, b and c. The cell then has a = 8.567, b = 8.623 and c = 14.627 Å, with α = 73.3°, β = 89.5° and γ = 89.5°, which is 2.4% larger in volume. The fractional coordinates are left as DFT's.

#### Thermal motion

An atom of mass m has U = Σ E·e·e*/(m·ω²), averaged over the mesh's wave vectors and summed over the branches, where E is a mode's energy with its zero-point part and e the atom's part of its eigenvector. These come from the learned potential's harmonic phonons, on a mesh of 8×8×6. A finite mesh misses a little of the longest waves' motion. At 300 K the distinct sites have the following, in Å², with B = 8π²U for the mean.

| Element and Wyckoff letter | x | y | z | Least U | Middle | Greatest | Mean U | B |
| --- | --- | --- | --- | --- | --- | --- | --- | --- |
| O a | 0.5422 | 0.9064 | 0.2191 | 0.0141 | 0.0289 | 0.0653 | 0.0361 | 2.85 |
| O a | 0.5242 | 0.3834 | 0.6709 | 0.0109 | 0.0268 | 0.0347 | 0.0241 | 1.91 |
| O a | 0.5710 | 0.5336 | 0.1020 | 0.0124 | 0.0233 | 0.0499 | 0.0285 | 2.25 |
| O a | 0.5707 | 0.8790 | 0.3989 | 0.0114 | 0.0289 | 0.0805 | 0.0403 | 3.18 |
| O a | 0.5731 | 0.0277 | 0.7775 | 0.0114 | 0.0329 | 0.0372 | 0.0272 | 2.15 |
| O a | 0.5250 | 0.3072 | 0.9969 | 0.0118 | 0.0205 | 0.0255 | 0.0193 | 1.52 |
| O a | 0.2853 | 0.1371 | 0.6561 | 0.0110 | 0.0298 | 0.0394 | 0.0267 | 2.11 |
| O a | 0.9222 | 0.9852 | 0.9004 | 0.0116 | 0.0241 | 0.0475 | 0.0278 | 2.19 |
| O a | 0.3073 | 0.8298 | 0.3312 | 0.0139 | 0.0190 | 0.0320 | 0.0216 | 1.71 |
| O a | 0.6006 | 0.1370 | 0.5587 | 0.0123 | 0.0341 | 0.0420 | 0.0295 | 2.33 |
| O a | 0.1922 | 0.9544 | 0.0132 | 0.0121 | 0.0196 | 0.0372 | 0.0230 | 1.82 |
| O a | 0.5345 | 0.6313 | 0.3380 | 0.0134 | 0.0198 | 0.0386 | 0.0239 | 1.89 |
| O a | 0.9011 | 0.1259 | 0.3528 | 0.0127 | 0.0370 | 0.0389 | 0.0295 | 2.33 |
| O a | 0.9264 | 0.6993 | 0.7722 | 0.0118 | 0.0277 | 0.1196 | 0.0530 | 4.19 |
| O a | 0.9805 | 0.2066 | 0.0057 | 0.0117 | 0.0210 | 0.0244 | 0.0190 | 1.50 |
| O a | 0.9035 | 0.4882 | 0.2423 | 0.0117 | 0.0360 | 0.0815 | 0.0431 | 3.40 |
| O a | 0.9770 | 0.4748 | 0.6706 | 0.0120 | 0.0218 | 0.0243 | 0.0194 | 1.53 |
| O a | 0.8933 | 0.8829 | 0.1020 | 0.0140 | 0.0248 | 0.0513 | 0.0300 | 2.37 |
| O a | 0.9188 | 0.8029 | 0.5720 | 0.0121 | 0.0282 | 0.1334 | 0.0579 | 4.57 |
| O a | 0.2953 | 0.5393 | 0.9956 | 0.0122 | 0.0225 | 0.0288 | 0.0212 | 1.67 |
| O a | 0.9904 | 0.3744 | 0.4533 | 0.0121 | 0.0295 | 0.1263 | 0.0560 | 4.42 |
| O a | 0.2030 | 0.7049 | 0.6675 | 0.0124 | 0.0215 | 0.0282 | 0.0207 | 1.64 |
| O a | 0.5843 | 0.6361 | 0.9001 | 0.0118 | 0.0306 | 0.0550 | 0.0324 | 2.56 |
| O a | 0.2108 | 0.3083 | 0.3082 | 0.0114 | 0.0283 | 0.0380 | 0.0259 | 2.04 |
| Na a | 0.6999 | 0.6732 | 0.1951 | 0.0165 | 0.0221 | 0.0248 | 0.0211 | 1.67 |
| Na a | 0.7494 | 0.9860 | 0.4783 | 0.0153 | 0.0173 | 0.0207 | 0.0178 | 1.40 |
| Na a | 0.7603 | 0.8410 | 0.8351 | 0.0178 | 0.0192 | 0.0203 | 0.0191 | 1.51 |
| P a | 0.4883 | 0.8136 | 0.3226 | 0.0120 | 0.0133 | 0.0181 | 0.0145 | 1.14 |
| V a | 0.9968 | 0.0060 | 0.0059 | 0.0103 | 0.0114 | 0.0140 | 0.0119 | 0.94 |
| V a | 0.4941 | 0.5051 | 0.9985 | 0.0103 | 0.0114 | 0.0134 | 0.0117 | 0.92 |
| As a | 0.0056 | 0.6712 | 0.6704 | 0.0101 | 0.0117 | 0.0235 | 0.0151 | 1.19 |
| Nb a | 0.4972 | 0.1714 | 0.6652 | 0.0092 | 0.0101 | 0.0123 | 0.0105 | 0.83 |
| Nb a | 0.0008 | 0.3246 | 0.3384 | 0.0103 | 0.0112 | 0.0140 | 0.0118 | 0.93 |
| Cs a | 0.2595 | 0.5136 | 0.5153 | 0.0170 | 0.0223 | 0.0235 | 0.0209 | 1.65 |
| Cs a | 0.7574 | 0.3387 | 0.8385 | 0.0148 | 0.0182 | 0.0244 | 0.0192 | 1.51 |
| Cs a | 0.7329 | 0.5334 | 0.5111 | 0.0159 | 0.0214 | 0.0354 | 0.0243 | 1.92 |
| Cs a | 0.2377 | 0.3449 | 0.8395 | 0.0233 | 0.0295 | 0.0312 | 0.0280 | 2.21 |
| Cs a | 0.2647 | 0.6507 | 0.1749 | 0.0155 | 0.0183 | 0.0249 | 0.0196 | 1.55 |
| Cs a | 0.5438 | 0.2978 | 0.3444 | 0.0163 | 0.0233 | 0.0280 | 0.0226 | 1.78 |
| Cs a | 0.5458 | 0.7245 | 0.6827 | 0.0168 | 0.0237 | 0.0388 | 0.0264 | 2.09 |
| Cs a | 0.5509 | 0.9484 | 0.9983 | 0.0190 | 0.0213 | 0.0226 | 0.0210 | 1.66 |
| Cs a | 0.2340 | 0.8457 | 0.8370 | 0.0147 | 0.0184 | 0.0235 | 0.0189 | 1.49 |
| Cs a | 0.2693 | 0.1599 | 0.1484 | 0.0167 | 0.0203 | 0.0252 | 0.0207 | 1.64 |
| Cs a | 0.2484 | 0.9906 | 0.4874 | 0.0169 | 0.0196 | 0.0340 | 0.0235 | 1.86 |
| Cs a | 0.7507 | 0.1824 | 0.1570 | 0.0164 | 0.0188 | 0.0279 | 0.0210 | 1.66 |
| Cs a | 0.9626 | 0.8116 | 0.3185 | 0.0240 | 0.0274 | 0.0372 | 0.0295 | 2.33 |
| Cs a | 0.9468 | 0.1369 | 0.6527 | 0.0156 | 0.0238 | 0.0383 | 0.0259 | 2.04 |
| Cs a | 0.9386 | 0.5709 | 0.0165 | 0.0211 | 0.0249 | 0.0339 | 0.0266 | 2.10 |

| T (K) | Mean U of O | Mean U of Na | Mean U of P | Mean U of V | Mean U of As | Mean U of Nb | Mean U of Cs |
| --- | --- | --- | --- | --- | --- | --- | --- |
| 0 | 0.0056 | 0.0044 | 0.0023 | 0.0019 | 0.0018 | 0.0015 | 0.0023 |
| 100 | 0.0118 | 0.0078 | 0.0055 | 0.0044 | 0.0054 | 0.0040 | 0.0080 |
| 200 | 0.0210 | 0.0134 | 0.0099 | 0.0081 | 0.0102 | 0.0076 | 0.0156 |
| 300 | 0.0307 | 0.0193 | 0.0145 | 0.0118 | 0.0151 | 0.0112 | 0.0232 |
| 400 | 0.0405 | 0.0254 | 0.0191 | 0.0156 | 0.0200 | 0.0148 | 0.0309 |
| 600 | 0.0602 | 0.0378 | 0.0284 | 0.0233 | 0.0299 | 0.0222 | 0.0463 |
| 900 | 0.0900 | 0.0565 | 0.0424 | 0.0348 | 0.0448 | 0.0332 | 0.0693 |

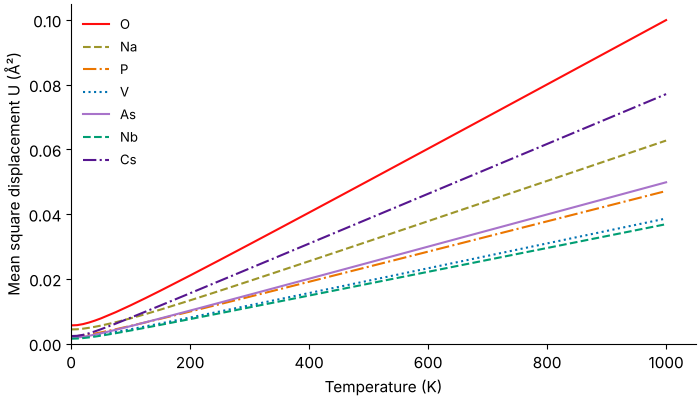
The harmonic mean square displacement along one direction in S155, averaged over directions and over each element's atoms. What remains at 0 K is zero-point motion.

#### The strongest X-ray line, worked through

For 0 2 −2, d = 3.1808 Å, so 2θ = 28.03° and sin θ/λ = 0.1572 per Å. Each element's sum is over its atoms in the calculated cell of 48, and holds their phases and thermal factors.

| Element | f (electrons) | Sum, real part | Imaginary part |
| --- | --- | --- | --- |
| O | 6.35 | −1.725 | −0.886 |
| Na | 8.92 | 2.846 | −0.095 |
| P | 11.42 | 0.965 | −0.110 |
| V | 18.41 | 1.948 | 0.083 |
| As | 27.99 | 0.967 | 0.009 |
| Nb | 34.49 | 1.935 | −0.093 |
| Cs | 46.81 | 13.452 | 0.325 |

Adding f times each sum gives |F| = 784.8 electrons. The line's strength is |F|² times the number of equivalent reflections, 2, times the Lorentz and polarisation factor (1 + cos²2θ)/(sin²θ·cos θ) = 31.3. Neutrons have the same form without the factor 1 + cos²2θ.

#### Lines

From 2θ = 3.1° to 70°, 541 distinct reflections reach 1% of the strongest for X-rays or for neutrons. These are the 150 strongest. Reflections that overlap are listed apart.

| h k l | d (Å) | 2θ (°) | Equivalents | X-ray F (electrons) | X-ray strength (strongest = 100) | Neutron F (fm) | Neutron strength (strongest = 100) |
| --- | --- | --- | --- | --- | --- | --- | --- |
| 0 0 1 | 14.0109 | 6.30 | 2 | 13.5 | 0.6 | 11.6 | 20.5 |
| 0 0 2 | 7.0055 | 12.63 | 2 | 30.2 | 0.8 | 14.0 | 7.6 |
| 1 1 1 | 5.9613 | 14.85 | 2 | 38.1 | 0.9 | 16.7 | 7.8 |
| 1 1 −1 | 5.1104 | 17.34 | 2 | 73.8 | 2.4 | 45.1 | 41.9 |
| 1 1 2 | 5.1067 | 17.35 | 2 | 50.4 | 1.1 | 43.7 | 39.2 |
| 1 −1 1 | 5.1044 | 17.36 | 2 | 67.6 | 2.0 | 45.6 | 42.8 |
| −1 1 2 | 5.0549 | 17.53 | 2 | 48.8 | 1.0 | 45.1 | 41.1 |
| 0 0 3 | 4.6703 | 18.99 | 2 | 33.8 | 0.4 | 43.2 | 32.1 |
| 0 2 1 | 4.3112 | 20.58 | 2 | 45.7 | 0.6 | 30.8 | 13.9 |
| 2 0 0 | 4.2834 | 20.72 | 2 | 21.1 | 0.1 | 31.7 | 14.6 |
| 1 −1 2 | 4.1343 | 21.48 | 2 | 85.4 | 2.1 | 21.4 | 6.2 |
| 1 1 3 | 4.1260 | 21.52 | 2 | 150.5 | 6.4 | 2.4 | 0.1 |
| 1 0 3 | 4.1127 | 21.59 | 2 | 174.5 | 8.6 | 17.8 | 4.2 |
| −1 2 1 | 3.8386 | 23.15 | 2 | 181.0 | 8.0 | 1.6 | 0.0 |
| 2 1 1 | 3.8142 | 23.30 | 2 | 166.7 | 6.7 | 15.1 | 2.6 |
| −2 1 1 | 3.7837 | 23.49 | 2 | 160.6 | 6.1 | 7.4 | 0.6 |
| −1 2 2 | 3.6924 | 24.08 | 2 | 166.4 | 6.2 | 2.8 | 0.1 |
| 0 2 3 | 3.6584 | 24.31 | 2 | 119.4 | 3.1 | 30.2 | 9.7 |
| 0 1 4 | 3.6196 | 24.57 | 2 | 258.5 | 14.3 | 7.3 | 0.6 |
| 2 1 2 | 3.5617 | 24.98 | 2 | 184.9 | 7.1 | 18.0 | 3.3 |
| 2 −1 1 | 3.5510 | 25.06 | 2 | 193.6 | 7.7 | 10.2 | 1.1 |
| 0 2 −2 | 3.1808 | 28.03 | 2 | 784.8 | 100.0 | 97.6 | 77.4 |
| 2 1 −2 | 3.1687 | 28.14 | 2 | 38.4 | 0.2 | 27.0 | 5.9 |
| 2 0 3 | 3.1678 | 28.15 | 2 | 737.7 | 87.6 | 86.1 | 59.8 |
| 0 2 4 | 3.1550 | 28.26 | 2 | 695.8 | 77.2 | 85.5 | 58.4 |
| 2 0 −3 | 3.1458 | 28.35 | 2 | 758.6 | 91.2 | 93.5 | 69.6 |
| 2 2 1 | 3.0510 | 29.25 | 2 | 712.2 | 75.2 | 75.9 | 43.2 |
| −2 2 1 | 3.0264 | 29.49 | 2 | 660.7 | 63.6 | 65.3 | 31.4 |
| 1 2 −2 | 2.9831 | 29.93 | 2 | 119.6 | 2.0 | 38.6 | 10.7 |
| 1 −2 2 | 2.9807 | 29.95 | 2 | 58.8 | 0.5 | 41.3 | 12.2 |
| 1 2 4 | 2.9709 | 30.05 | 2 | 85.5 | 1.0 | 32.3 | 7.4 |
| −1 2 4 | 2.9504 | 30.27 | 2 | 109.1 | 1.6 | 41.3 | 12.0 |
| 0 3 1 | 2.8615 | 31.23 | 2 | 206.7 | 5.5 | 80.2 | 42.6 |
| 0 3 2 | 2.8568 | 31.29 | 2 | 343.0 | 15.1 | 80.5 | 42.8 |
| 3 0 0 | 2.8556 | 31.30 | 2 | 397.5 | 20.3 | 123.1 | 100.0 |
| 1 −1 4 | 2.7808 | 32.16 | 2 | 107.5 | 1.4 | 35.2 | 7.8 |
| 2 −1 3 | 2.7788 | 32.19 | 2 | 142.7 | 2.5 | 40.9 | 10.5 |
| 2 1 4 | 2.7781 | 32.20 | 2 | 69.9 | 0.6 | 34.1 | 7.3 |
| 1 1 −4 | 2.7743 | 32.24 | 2 | 145.0 | 2.5 | 34.3 | 7.4 |
| 1 1 5 | 2.7725 | 32.26 | 2 | 113.9 | 1.6 | 40.1 | 10.0 |
| 2 1 −3 | 2.7707 | 32.28 | 2 | 158.7 | 3.0 | 31.3 | 6.1 |
| −2 1 4 | 2.7515 | 32.52 | 2 | 105.3 | 1.3 | 36.1 | 8.0 |
| 0 2 −3 | 2.7295 | 32.78 | 2 | 84.7 | 0.8 | 37.4 | 8.4 |
| 1 3 1 | 2.7202 | 32.90 | 2 | 192.8 | 4.3 | 52.1 | 16.3 |
| 3 1 1 | 2.7058 | 33.08 | 2 | 116.7 | 1.6 | 32.7 | 6.4 |
| 3 1 0 | 2.7036 | 33.11 | 2 | 157.0 | 2.8 | 37.8 | 8.5 |
| −1 3 2 | 2.7030 | 33.12 | 2 | 192.0 | 4.2 | 30.7 | 5.6 |
| 1 −2 3 | 2.6009 | 34.45 | 2 | 86.5 | 0.8 | 37.7 | 7.8 |
| 1 2 −3 | 2.6004 | 34.46 | 2 | 72.7 | 0.6 | 44.2 | 10.8 |
| 1 2 5 | 2.5897 | 34.61 | 2 | 179.9 | 3.3 | 54.5 | 16.3 |
| −1 2 5 | 2.5741 | 34.83 | 2 | 139.8 | 2.0 | 47.2 | 12.0 |
| 0 3 −1 | 2.5660 | 34.94 | 2 | 83.2 | 0.7 | 32.7 | 5.7 |
| 2 2 −2 | 2.5552 | 35.09 | 2 | 115.1 | 1.3 | 57.4 | 17.6 |
| 2 2 4 | 2.5534 | 35.12 | 2 | 180.0 | 3.2 | 79.4 | 33.6 |
| 2 −2 2 | 2.5522 | 35.13 | 2 | 157.3 | 2.5 | 65.7 | 23.0 |
| 0 3 4 | 2.5490 | 35.18 | 2 | 156.0 | 2.4 | 46.9 | 11.7 |
| −2 2 4 | 2.5275 | 35.49 | 2 | 136.2 | 1.8 | 60.2 | 18.9 |
| 3 0 3 | 2.4439 | 36.74 | 2 | 120.4 | 1.3 | 39.8 | 7.8 |
| 3 0 −3 | 2.4287 | 36.98 | 2 | 93.1 | 0.8 | 35.3 | 6.0 |
| 2 −1 4 | 2.4261 | 37.02 | 2 | 214.7 | 4.1 | 70.4 | 23.9 |
| 2 1 5 | 2.4237 | 37.06 | 2 | 188.5 | 3.2 | 59.9 | 17.3 |
| 2 1 −4 | 2.4175 | 37.16 | 2 | 163.3 | 2.4 | 72.9 | 25.5 |
| −2 1 5 | 2.4028 | 37.40 | 2 | 133.9 | 1.6 | 61.8 | 18.1 |
| 3 2 1 | 2.3897 | 37.61 | 2 | 71.5 | 0.4 | 35.6 | 6.0 |
| 2 3 2 | 2.3864 | 37.66 | 2 | 82.4 | 0.6 | 46.1 | 9.9 |
| −3 2 1 | 2.3719 | 37.90 | 2 | 90.6 | 0.7 | 53.2 | 13.1 |
| −2 3 1 | 2.3714 | 37.91 | 2 | 112.1 | 1.1 | 54.1 | 13.6 |
| 1 −1 5 | 2.3570 | 38.15 | 2 | 154.0 | 2.0 | 53.1 | 12.9 |
| 0 2 6 | 2.3408 | 38.43 | 2 | 68.3 | 0.4 | 40.5 | 7.4 |
| 0 0 6 | 2.3352 | 38.52 | 2 | 688.8 | 38.7 | 115.3 | 59.9 |
| 2 3 0 | 2.3222 | 38.75 | 2 | 161.9 | 2.1 | 48.7 | 10.6 |
| 2 −3 0 | 2.3101 | 38.96 | 2 | 76.9 | 0.5 | 35.8 | 5.6 |
| 2 −2 3 | 2.3022 | 39.10 | 2 | 121.5 | 1.2 | 60.5 | 16.1 |
| 2 2 5 | 2.2997 | 39.14 | 2 | 106.0 | 0.9 | 37.9 | 6.3 |
| −2 3 3 | 2.2984 | 39.16 | 2 | 123.3 | 1.2 | 36.2 | 5.7 |
| −2 2 5 | 2.2780 | 39.53 | 2 | 157.8 | 1.9 | 58.2 | 14.5 |
| 1 −2 4 | 2.2746 | 39.59 | 2 | 150.5 | 1.7 | 55.0 | 12.9 |
| 1 2 6 | 2.2639 | 39.78 | 2 | 154.5 | 1.8 | 49.1 | 10.3 |
| 3 2 −1 | 2.2608 | 39.84 | 2 | 100.6 | 0.8 | 39.6 | 6.6 |
| 3 −2 1 | 2.2537 | 39.97 | 2 | 179.4 | 2.4 | 47.8 | 9.6 |
| 1 0 −6 | 2.2490 | 40.06 | 2 | 104.9 | 0.8 | 50.8 | 10.8 |
| 0 4 2 | 2.1556 | 41.87 | 2 | 521.3 | 18.4 | 90.6 | 31.9 |
| 4 0 0 | 2.1417 | 42.16 | 2 | 548.1 | 20.0 | 95.7 | 35.1 |
| 2 1 6 | 2.1268 | 42.47 | 2 | 51.4 | 0.2 | 43.8 | 7.3 |
| 2 1 −5 | 2.1217 | 42.58 | 2 | 60.4 | 0.2 | 58.5 | 12.9 |
| 0 1 −6 | 2.0952 | 43.14 | 2 | 197.2 | 2.5 | 39.8 | 5.8 |
| −1 4 2 | 2.0865 | 43.33 | 2 | 110.5 | 0.8 | 43.6 | 6.9 |
| −1 4 3 | 2.0608 | 43.90 | 2 | 65.2 | 0.3 | 50.9 | 9.2 |
| 2 3 5 | 2.0531 | 44.07 | 2 | 323.0 | 6.3 | 50.9 | 9.2 |
| 0 2 7 | 2.0463 | 44.23 | 2 | 104.6 | 0.7 | 40.0 | 5.6 |
| −2 2 6 | 2.0453 | 44.25 | 2 | 214.1 | 2.7 | 65.9 | 15.3 |
| 3 3 1 | 2.0288 | 44.63 | 2 | 95.6 | 0.5 | 77.1 | 20.6 |
| 3 3 2 | 2.0286 | 44.63 | 2 | 79.9 | 0.4 | 56.9 | 11.2 |
| −4 1 2 | 2.0215 | 44.80 | 2 | 140.5 | 1.1 | 42.4 | 6.2 |
| −3 3 1 | 2.0139 | 44.98 | 2 | 56.7 | 0.2 | 50.0 | 8.5 |
| 1 2 −5 | 2.0022 | 45.25 | 2 | 59.4 | 0.2 | 42.6 | 6.1 |
| −3 2 5 | 1.9546 | 46.42 | 2 | 181.7 | 1.8 | 55.8 | 10.1 |
| 3 3 4 | 1.9115 | 47.53 | 2 | 229.9 | 2.7 | 44.7 | 6.2 |
| 2 −3 3 | 1.8995 | 47.85 | 2 | 210.8 | 2.2 | 51.3 | 8.1 |
| 2 3 6 | 1.8960 | 47.94 | 2 | 149.5 | 1.1 | 46.8 | 6.7 |
| 2 −2 5 | 1.8584 | 48.98 | 2 | 493.2 | 11.6 | 33.4 | 3.3 |
| 2 2 −5 | 1.8551 | 49.07 | 2 | 565.4 | 15.1 | 51.8 | 7.9 |
| 2 2 7 | 1.8537 | 49.11 | 2 | 428.1 | 8.7 | 24.3 | 1.7 |
| −2 2 7 | 1.8393 | 49.52 | 2 | 429.9 | 8.6 | 35.2 | 3.6 |
| 2 4 −1 | 1.7878 | 51.05 | 2 | 505.9 | 11.1 | 79.2 | 17.3 |
| 2 4 5 | 1.7825 | 51.21 | 2 | 408.7 | 7.2 | 69.5 | 13.3 |
| 2 −4 1 | 1.7818 | 51.23 | 2 | 452.9 | 8.8 | 79.2 | 17.2 |
| 4 2 4 | 1.7808 | 51.26 | 2 | 437.8 | 8.2 | 57.7 | 9.1 |
| 4 2 −2 | 1.7775 | 51.36 | 2 | 507.8 | 11.0 | 86.4 | 20.4 |
| 4 −2 2 | 1.7755 | 51.42 | 2 | 435.2 | 8.1 | 81.0 | 17.9 |
| −2 4 5 | 1.7688 | 51.63 | 2 | 369.0 | 5.7 | 48.4 | 6.3 |
| −4 2 4 | 1.7633 | 51.81 | 2 | 420.0 | 7.4 | 65.7 | 11.6 |
| 0 5 2 | 1.7221 | 53.14 | 2 | 125.5 | 0.6 | 62.8 | 10.2 |
| 0 3 8 | 1.7177 | 53.29 | 2 | 311.9 | 3.8 | 52.6 | 7.1 |
| 5 0 0 | 1.7134 | 53.43 | 2 | 143.3 | 0.8 | 60.4 | 9.3 |
| 2 −4 2 | 1.6906 | 54.21 | 2 | 184.9 | 1.3 | 47.2 | 5.6 |
| −2 4 6 | 1.6758 | 54.73 | 2 | 78.7 | 0.2 | 50.8 | 6.4 |
| 4 3 −1 | 1.6475 | 55.75 | 2 | 71.8 | 0.2 | 49.7 | 5.9 |
| 0 4 −4 | 1.5904 | 57.94 | 2 | 509.2 | 8.4 | 133.6 | 40.2 |
| 4 0 6 | 1.5839 | 58.20 | 2 | 418.2 | 5.6 | 113.3 | 28.7 |
| 0 4 8 | 1.5775 | 58.46 | 2 | 329.7 | 3.5 | 91.4 | 18.6 |
| 4 0 −6 | 1.5729 | 58.65 | 2 | 454.4 | 6.5 | 115.1 | 29.3 |
| 0 0 9 | 1.5568 | 59.31 | 2 | 39.2 | 0.0 | 84.7 | 15.6 |
| 4 4 2 | 1.5255 | 60.66 | 2 | 405.3 | 4.8 | 84.4 | 15.0 |
| −4 4 2 | 1.5132 | 61.20 | 2 | 359.3 | 3.7 | 95.7 | 19.0 |
| 1 5 −2 | 1.4917 | 62.18 | 2 | 90.8 | 0.2 | 71.9 | 10.5 |
| 1 −5 2 | 1.4898 | 62.27 | 2 | 118.4 | 0.4 | 75.9 | 11.6 |
| 5 1 5 | 1.4839 | 62.54 | 2 | 123.6 | 0.4 | 71.3 | 10.2 |
| 1 5 7 | 1.4834 | 62.57 | 2 | 161.6 | 0.7 | 86.6 | 15.0 |
| 5 −1 4 | 1.4823 | 62.62 | 2 | 186.6 | 0.9 | 76.3 | 11.7 |
| 3 5 2 | 1.4797 | 62.74 | 2 | 196.1 | 1.0 | 60.3 | 7.3 |
| −1 5 7 | 1.4781 | 62.82 | 2 | 191.7 | 1.0 | 74.3 | 11.0 |
| 5 1 −4 | 1.4774 | 62.85 | 2 | 115.5 | 0.4 | 78.1 | 12.2 |
| 5 3 2 | 1.4751 | 62.96 | 2 | 148.7 | 0.6 | 56.4 | 6.3 |
| −5 1 5 | 1.4719 | 63.11 | 2 | 100.2 | 0.3 | 65.9 | 8.6 |
| 0 2 −8 | 1.4681 | 63.30 | 2 | 491.1 | 6.4 | 105.8 | 22.1 |
| 2 0 9 | 1.4664 | 63.38 | 2 | 421.9 | 4.7 | 104.5 | 21.5 |
| 0 2 10 | 1.4604 | 63.67 | 2 | 348.9 | 3.2 | 77.3 | 11.7 |
| 2 0 −9 | 1.4599 | 63.69 | 2 | 438.3 | 5.0 | 93.9 | 17.3 |
| 0 6 3 | 1.4371 | 64.83 | 2 | 219.9 | 1.2 | 62.8 | 7.5 |
| 0 3 −7 | 1.4349 | 64.93 | 2 | 97.9 | 0.2 | 55.0 | 5.7 |
| 0 3 10 | 1.4249 | 65.45 | 2 | 168.6 | 0.7 | 82.0 | 12.7 |
| 6 1 2 | 1.3958 | 66.99 | 2 | 204.8 | 1.0 | 72.6 | 9.6 |
| 0 6 0 | 1.3767 | 68.05 | 2 | 307.9 | 2.2 | 84.8 | 12.8 |
| 3 0 9 | 1.3709 | 68.37 | 2 | 89.5 | 0.2 | 62.5 | 6.9 |
| 0 6 6 | 1.3704 | 68.40 | 2 | 235.2 | 1.2 | 70.6 | 8.8 |
| 6 0 3 | 1.3681 | 68.53 | 2 | 270.0 | 1.6 | 69.8 | 8.6 |
| 3 0 −9 | 1.3628 | 68.83 | 2 | 53.4 | 0.1 | 61.8 | 6.7 |
| 6 0 −3 | 1.3627 | 68.84 | 2 | 298.8 | 2.0 | 80.7 | 11.4 |
| 4 3 8 | 1.3469 | 69.77 | 2 | 239.2 | 1.2 | 70.3 | 8.5 |

### Limits

As a test, six supercells were drawn from the harmonic phonons' own distribution of displacements, with zero-point motion. This is the rms force that the harmonic constants miss in them, as a share of the whole, at the first of 100, 300 and 600 K where it passes 40%. The test's supercell is smaller than the phonons', and has harmonic constants of its own. A large share need not shift an element's mean frequency much.

| T (K) | All atoms of S155 | O | Na | P | V | As | Nb | Cs |
| --- | --- | --- | --- | --- | --- | --- | --- | --- |
| 300 | 41% | 49% | 35% | 25% | 23% | 27% | 30% | 44% |

Texture, absorption, anomalous scattering and diffuse scattering are left out. In S155 41% of the rms force at 300 K isn't harmonic, so its values at that temperature and above are rough. No separate long-range electric term is added to the phonons, so the splitting of longitudinal from transverse optical modes is missing at Γ and rough near it.

## Local structure and the atoms' vibrations of polymorph S155

The phonons here are calculated in the learned interatomic potential that was used for the structure search.

Total scattering and X-ray absorption fine structure see distances between atoms, blurred by vibration. Neighbours tend to move together, so the blur is less than their separate motions would give. For two atoms joined by the unit vector d, the mean square relative displacement is σ² = d·U₁·d + d·U₂·d − 2⟨(d·u₁)(d·u₂)⟩, where U is an atom's own mean square displacement and the last term is summed over all the phonons with their phases.

### Polymorph S155

The phonons are the learned potential's, from a supercell of 1872 atoms and a mesh of 8×8×6 wave vectors. Distances are those of its static structure, with no thermal expansion.

#### Near contacts

Each row is a set of contacts that symmetry makes equal, in the first shell of its two elements. Two elements are listed if their shortest distance is within 1.25 times the larger of their nearest-neighbour distances. A shell ends at the widest gap in their distances that begins within 1.35 times the shortest. σ² is in Å². The last column is the share of the two atoms' separate motion at 300 K that their moving together removes.

| Pair | Length (Å) | In the primitive cell | σ² at 20 K | σ² at 100 K | σ² at 200 K | σ² at 300 K | σ² at 450 K | σ² at 600 K | Correlation |
| --- | --- | --- | --- | --- | --- | --- | --- | --- | --- |
| Na–O | 2.209 | 1 | 0.0049 | 0.0055 | 0.0073 | 0.0095 | 0.0133 | 0.0172 | 75% |
| Na–O | 2.235 | 1 | 0.0051 | 0.0055 | 0.0072 | 0.0093 | 0.0130 | 0.0168 | 75% |
| Na–O | 2.254 | 1 | 0.0053 | 0.0059 | 0.0078 | 0.0102 | 0.0143 | 0.0185 | 73% |
| Na–O | 2.267 | 1 | 0.0054 | 0.0061 | 0.0085 | 0.0115 | 0.0162 | 0.0211 | 60% |
| Na–O | 2.272 | 1 | 0.0053 | 0.0061 | 0.0084 | 0.0113 | 0.0159 | 0.0207 | 60% |
| Na–O | 2.280 | 1 | 0.0059 | 0.0065 | 0.0087 | 0.0115 | 0.0162 | 0.0211 | 74% |
| Na–O | 2.307 | 1 | 0.0059 | 0.0068 | 0.0095 | 0.0128 | 0.0182 | 0.0237 | 64% |
| Na–O | 2.311 | 1 | 0.0060 | 0.0071 | 0.0100 | 0.0136 | 0.0193 | 0.0252 | 62% |
| Na–O | 2.342 | 1 | 0.0062 | 0.0075 | 0.0109 | 0.0150 | 0.0214 | 0.0280 | 58% |
| Na–O | 2.348 | 1 | 0.0061 | 0.0073 | 0.0105 | 0.0143 | 0.0204 | 0.0267 | 59% |
| Na–O | 2.446 | 1 | 0.0091 | 0.0118 | 0.0186 | 0.0263 | 0.0383 | 0.0505 | 53% |
| Na–O | 2.496 | 1 | 0.0098 | 0.0141 | 0.0231 | 0.0330 | 0.0483 | 0.0639 | 37% |
| Na–O | 2.525 | 1 | 0.0087 | 0.0133 | 0.0222 | 0.0318 | 0.0467 | 0.0617 | 21% |
| P–O | 1.547 | 1 | 0.0016 | 0.0016 | 0.0016 | 0.0016 | 0.0018 | 0.0020 | 94% |
| P–O | 1.548 | 1 | 0.0016 | 0.0016 | 0.0016 | 0.0017 | 0.0018 | 0.0020 | 94% |
| P–O | 1.550 | 1 | 0.0016 | 0.0016 | 0.0016 | 0.0017 | 0.0018 | 0.0020 | 95% |
| P–O | 1.552 | 1 | 0.0016 | 0.0016 | 0.0016 | 0.0017 | 0.0018 | 0.0020 | 94% |
| V–O | 1.714 | 1 | 0.0017 | 0.0017 | 0.0018 | 0.0018 | 0.0021 | 0.0024 | 92% |
| V–O | 1.715 | 1 | 0.0017 | 0.0017 | 0.0018 | 0.0018 | 0.0021 | 0.0024 | 92% |
| V–O | 1.720 | 1 | 0.0017 | 0.0018 | 0.0018 | 0.0019 | 0.0021 | 0.0024 | 92% |
| V–O | 1.722 | 1 | 0.0018 | 0.0018 | 0.0018 | 0.0019 | 0.0021 | 0.0025 | 92% |
| V–O | 1.724 | 1 | 0.0017 | 0.0017 | 0.0018 | 0.0019 | 0.0021 | 0.0024 | 93% |
| V–O | 1.725 | 1 | 0.0017 | 0.0017 | 0.0018 | 0.0019 | 0.0021 | 0.0024 | 92% |
| V–O | 1.729 | 1 | 0.0018 | 0.0018 | 0.0018 | 0.0019 | 0.0022 | 0.0025 | 93% |
| V–O | 1.730 | 1 | 0.0018 | 0.0018 | 0.0018 | 0.0019 | 0.0021 | 0.0025 | 93% |
| As–O | 1.689 | 1 | 0.0016 | 0.0016 | 0.0016 | 0.0016 | 0.0018 | 0.0021 | 93% |
| As–O | 1.693 | 1 | 0.0016 | 0.0016 | 0.0016 | 0.0017 | 0.0019 | 0.0022 | 96% |
| As–O | 1.694 | 1 | 0.0016 | 0.0016 | 0.0016 | 0.0017 | 0.0019 | 0.0022 | 93% |
| As–O | 1.700 | 1 | 0.0016 | 0.0016 | 0.0016 | 0.0017 | 0.0019 | 0.0022 | 95% |
| Nb–O | 1.836 | 1 | 0.0016 | 0.0016 | 0.0017 | 0.0017 | 0.0020 | 0.0023 | 92% |
| Nb–O | 1.838 | 1 | 0.0016 | 0.0016 | 0.0017 | 0.0017 | 0.0020 | 0.0023 | 92% |
| Nb–O | 1.847 | 1 | 0.0017 | 0.0017 | 0.0017 | 0.0018 | 0.0021 | 0.0024 | 92% |
| Nb–O | 1.848 | 1 | 0.0016 | 0.0016 | 0.0017 | 0.0018 | 0.0020 | 0.0024 | 92% |
| Nb–O | 1.851 | 1 | 0.0017 | 0.0017 | 0.0017 | 0.0018 | 0.0021 | 0.0024 | 91% |
| Nb–O | 1.856 | 1 | 0.0017 | 0.0017 | 0.0017 | 0.0018 | 0.0021 | 0.0025 | 93% |
| Nb–O | 1.859 | 1 | 0.0017 | 0.0017 | 0.0017 | 0.0018 | 0.0021 | 0.0025 | 93% |
| Nb–O | 1.866 | 1 | 0.0017 | 0.0017 | 0.0017 | 0.0019 | 0.0021 | 0.0025 | 92% |
| Cs–O | 2.817 | 1 | 0.0038 | 0.0057 | 0.0093 | 0.0132 | 0.0192 | 0.0253 | 63% |
| Cs–O | 2.824 | 1 | 0.0049 | 0.0064 | 0.0098 | 0.0136 | 0.0198 | 0.0260 | 83% |
| Cs–O | 2.852 | 1 | 0.0051 | 0.0065 | 0.0099 | 0.0139 | 0.0201 | 0.0265 | 70% |
| Cs–O | 2.882 | 1 | 0.0039 | 0.0060 | 0.0098 | 0.0139 | 0.0202 | 0.0267 | 49% |
| Cs–O | 2.882 | 1 | 0.0044 | 0.0066 | 0.0107 | 0.0153 | 0.0222 | 0.0293 | 56% |
| Cs–O | 2.887 | 1 | 0.0050 | 0.0067 | 0.0107 | 0.0152 | 0.0221 | 0.0291 | 74% |
| Cs–O | 2.894 | 1 | 0.0055 | 0.0069 | 0.0106 | 0.0148 | 0.0214 | 0.0282 | 64% |
| Cs–O | 2.908 | 1 | 0.0059 | 0.0075 | 0.0116 | 0.0163 | 0.0237 | 0.0313 | 71% |
| Cs–O | 2.914 | 1 | 0.0044 | 0.0078 | 0.0136 | 0.0196 | 0.0288 | 0.0380 | 49% |
| Cs–O | 2.918 | 1 | 0.0045 | 0.0084 | 0.0147 | 0.0213 | 0.0313 | 0.0414 | 42% |
| Cs–O | 2.919 | 1 | 0.0053 | 0.0082 | 0.0137 | 0.0196 | 0.0288 | 0.0380 | 64% |
| Cs–O | 2.942 | 1 | 0.0055 | 0.0072 | 0.0113 | 0.0159 | 0.0231 | 0.0305 | 56% |
| Cs–O | 2.968 | 1 | 0.0043 | 0.0074 | 0.0126 | 0.0181 | 0.0265 | 0.0350 | 36% |
| Cs–O | 2.968 | 1 | 0.0058 | 0.0076 | 0.0119 | 0.0168 | 0.0245 | 0.0323 | 53% |
| Cs–O | 2.971 | 1 | 0.0047 | 0.0093 | 0.0165 | 0.0239 | 0.0352 | 0.0467 | 35% |
| Cs–O | 2.972 | 1 | 0.0064 | 0.0087 | 0.0140 | 0.0199 | 0.0290 | 0.0384 | 53% |
| Cs–O | 2.979 | 1 | 0.0064 | 0.0094 | 0.0156 | 0.0224 | 0.0328 | 0.0434 | 56% |
| Cs–O | 2.986 | 1 | 0.0060 | 0.0082 | 0.0130 | 0.0183 | 0.0268 | 0.0353 | 49% |
| Cs–O | 2.987 | 1 | 0.0063 | 0.0085 | 0.0136 | 0.0193 | 0.0283 | 0.0373 | 58% |
| Cs–O | 3.003 | 1 | 0.0058 | 0.0084 | 0.0136 | 0.0194 | 0.0283 | 0.0374 | 49% |
| Cs–O | 3.005 | 1 | 0.0061 | 0.0084 | 0.0134 | 0.0191 | 0.0279 | 0.0369 | 50% |
| Cs–O | 3.009 | 1 | 0.0064 | 0.0091 | 0.0149 | 0.0214 | 0.0313 | 0.0414 | 59% |
| Cs–O | 3.012 | 1 | 0.0080 | 0.0154 | 0.0277 | 0.0406 | 0.0602 | 0.0799 | 65% |
| Cs–O | 3.021 | 1 | 0.0070 | 0.0113 | 0.0191 | 0.0276 | 0.0406 | 0.0538 | 49% |
| Cs–O | 3.025 | 1 | 0.0067 | 0.0092 | 0.0150 | 0.0214 | 0.0313 | 0.0414 | 45% |
| Cs–O | 3.025 | 1 | 0.0067 | 0.0097 | 0.0160 | 0.0229 | 0.0337 | 0.0445 | 48% |
| Cs–O | 3.026 | 1 | 0.0069 | 0.0122 | 0.0216 | 0.0314 | 0.0463 | 0.0614 | 58% |
| Cs–O | 3.035 | 1 | 0.0070 | 0.0103 | 0.0171 | 0.0246 | 0.0362 | 0.0479 | 48% |
| Cs–O | 3.043 | 1 | 0.0066 | 0.0109 | 0.0187 | 0.0271 | 0.0399 | 0.0529 | 49% |
| Cs–O | 3.045 | 1 | 0.0067 | 0.0096 | 0.0157 | 0.0225 | 0.0330 | 0.0436 | 45% |
| Cs–O | 3.049 | 1 | 0.0063 | 0.0086 | 0.0138 | 0.0197 | 0.0288 | 0.0380 | 46% |
| Cs–O | 3.055 | 1 | 0.0071 | 0.0105 | 0.0176 | 0.0253 | 0.0372 | 0.0493 | 44% |
| Cs–O | 3.059 | 1 | 0.0068 | 0.0099 | 0.0165 | 0.0236 | 0.0347 | 0.0458 | 39% |
| Cs–O | 3.062 | 1 | 0.0049 | 0.0095 | 0.0167 | 0.0242 | 0.0356 | 0.0472 | 28% |
| Cs–O | 3.062 | 1 | 0.0064 | 0.0092 | 0.0150 | 0.0214 | 0.0314 | 0.0415 | 42% |
| Cs–O | 3.065 | 1 | 0.0053 | 0.0101 | 0.0178 | 0.0259 | 0.0382 | 0.0506 | 31% |
| Cs–O | 3.066 | 1 | 0.0059 | 0.0100 | 0.0173 | 0.0251 | 0.0369 | 0.0489 | 39% |
| Cs–O | 3.071 | 1 | 0.0074 | 0.0110 | 0.0185 | 0.0267 | 0.0393 | 0.0520 | 45% |
| Cs–O | 3.073 | 1 | 0.0052 | 0.0105 | 0.0188 | 0.0273 | 0.0403 | 0.0534 | 27% |
| Cs–O | 3.076 | 1 | 0.0079 | 0.0123 | 0.0210 | 0.0304 | 0.0448 | 0.0594 | 46% |
| Cs–O | 3.081 | 1 | 0.0065 | 0.0095 | 0.0156 | 0.0223 | 0.0327 | 0.0432 | 46% |
| Cs–O | 3.083 | 1 | 0.0070 | 0.0101 | 0.0168 | 0.0241 | 0.0354 | 0.0468 | 45% |
| Cs–O | 3.091 | 1 | 0.0079 | 0.0149 | 0.0266 | 0.0389 | 0.0577 | 0.0765 | 48% |
| Cs–O | 3.113 | 1 | 0.0061 | 0.0088 | 0.0144 | 0.0205 | 0.0300 | 0.0397 | 42% |
| Cs–O | 3.113 | 1 | 0.0077 | 0.0121 | 0.0207 | 0.0299 | 0.0442 | 0.0585 | 33% |
| Cs–O | 3.113 | 1 | 0.0076 | 0.0118 | 0.0202 | 0.0292 | 0.0430 | 0.0570 | 49% |
| Cs–O | 3.117 | 1 | 0.0073 | 0.0118 | 0.0203 | 0.0294 | 0.0434 | 0.0575 | 46% |
| Cs–O | 3.118 | 1 | 0.0078 | 0.0124 | 0.0213 | 0.0308 | 0.0455 | 0.0602 | 35% |
| Cs–O | 3.122 | 1 | 0.0068 | 0.0105 | 0.0175 | 0.0252 | 0.0371 | 0.0491 | 43% |
| Cs–O | 3.124 | 1 | 0.0090 | 0.0202 | 0.0374 | 0.0550 | 0.0818 | 0.1087 | 42% |
| Cs–O | 3.128 | 1 | 0.0071 | 0.0159 | 0.0294 | 0.0432 | 0.0642 | 0.0852 | 26% |
| Cs–O | 3.139 | 1 | 0.0081 | 0.0132 | 0.0229 | 0.0332 | 0.0490 | 0.0650 | 39% |
| Cs–O | 3.155 | 1 | 0.0074 | 0.0114 | 0.0192 | 0.0276 | 0.0407 | 0.0539 | 38% |
| Cs–O | 3.159 | 1 | 0.0074 | 0.0118 | 0.0202 | 0.0291 | 0.0429 | 0.0569 | 32% |
| Cs–O | 3.170 | 1 | 0.0054 | 0.0115 | 0.0207 | 0.0302 | 0.0446 | 0.0592 | 17% |
| Cs–O | 3.183 | 1 | 0.0083 | 0.0138 | 0.0240 | 0.0349 | 0.0516 | 0.0684 | 30% |
| Cs–O | 3.189 | 1 | 0.0077 | 0.0124 | 0.0213 | 0.0308 | 0.0455 | 0.0603 | 33% |
| Cs–O | 3.193 | 1 | 0.0081 | 0.0141 | 0.0247 | 0.0360 | 0.0533 | 0.0707 | 29% |
| Cs–O | 3.206 | 1 | 0.0077 | 0.0143 | 0.0251 | 0.0366 | 0.0542 | 0.0719 | 30% |
| Cs–O | 3.220 | 1 | 0.0090 | 0.0168 | 0.0302 | 0.0443 | 0.0657 | 0.0872 | 33% |
| Cs–O | 3.230 | 1 | 0.0089 | 0.0159 | 0.0283 | 0.0413 | 0.0612 | 0.0812 | 24% |
| Cs–O | 3.230 | 1 | 0.0083 | 0.0141 | 0.0247 | 0.0361 | 0.0533 | 0.0707 | 31% |
| Cs–O | 3.236 | 1 | 0.0097 | 0.0184 | 0.0333 | 0.0489 | 0.0726 | 0.0964 | 31% |
| Cs–O | 3.237 | 1 | 0.0081 | 0.0144 | 0.0254 | 0.0370 | 0.0547 | 0.0726 | 20% |
| Cs–O | 3.239 | 1 | 0.0080 | 0.0137 | 0.0239 | 0.0347 | 0.0513 | 0.0680 | 27% |
| Cs–O | 3.251 | 1 | 0.0093 | 0.0180 | 0.0326 | 0.0479 | 0.0711 | 0.0944 | 30% |
| Cs–O | 3.257 | 1 | 0.0093 | 0.0169 | 0.0302 | 0.0441 | 0.0654 | 0.0869 | 14% |
| Cs–O | 3.265 | 1 | 0.0091 | 0.0165 | 0.0293 | 0.0428 | 0.0635 | 0.0843 | 20% |
| Cs–O | 3.265 | 1 | 0.0073 | 0.0128 | 0.0223 | 0.0325 | 0.0480 | 0.0636 | 25% |
| Cs–O | 3.267 | 1 | 0.0086 | 0.0155 | 0.0274 | 0.0400 | 0.0593 | 0.0787 | 25% |
| Cs–O | 3.269 | 1 | 0.0088 | 0.0154 | 0.0271 | 0.0396 | 0.0586 | 0.0778 | 21% |
| Cs–O | 3.284 | 1 | 0.0085 | 0.0157 | 0.0278 | 0.0406 | 0.0602 | 0.0799 | 18% |
| Cs–O | 3.286 | 1 | 0.0095 | 0.0186 | 0.0339 | 0.0498 | 0.0739 | 0.0982 | 11% |
| Cs–O | 3.287 | 1 | 0.0093 | 0.0173 | 0.0309 | 0.0452 | 0.0671 | 0.0891 | 12% |
| Cs–O | 3.290 | 1 | 0.0097 | 0.0183 | 0.0330 | 0.0484 | 0.0718 | 0.0953 | 14% |
| Cs–O | 3.306 | 1 | 0.0103 | 0.0214 | 0.0393 | 0.0579 | 0.0861 | 0.1145 | 20% |
| Cs–O | 3.311 | 1 | 0.0120 | 0.0284 | 0.0532 | 0.0787 | 0.1173 | 0.1560 | 18% |
| Cs–O | 3.312 | 1 | 0.0114 | 0.0255 | 0.0475 | 0.0701 | 0.1043 | 0.1388 | 23% |
| Cs–O | 3.356 | 1 | 0.0093 | 0.0185 | 0.0335 | 0.0492 | 0.0730 | 0.0970 | 11% |
| Cs–O | 3.359 | 1 | 0.0093 | 0.0182 | 0.0328 | 0.0481 | 0.0713 | 0.0947 | 13% |
| Cs–O | 3.375 | 1 | 0.0094 | 0.0177 | 0.0318 | 0.0465 | 0.0690 | 0.0917 | 12% |
| Cs–O | 3.377 | 1 | 0.0093 | 0.0185 | 0.0335 | 0.0492 | 0.0730 | 0.0970 | 14% |
| Cs–O | 3.383 | 1 | 0.0090 | 0.0175 | 0.0316 | 0.0463 | 0.0687 | 0.0912 | 12% |
| Cs–O | 3.394 | 1 | 0.0095 | 0.0196 | 0.0359 | 0.0528 | 0.0785 | 0.1042 | 8% |
| Cs–O | 3.394 | 1 | 0.0099 | 0.0189 | 0.0342 | 0.0502 | 0.0745 | 0.0990 | 10% |
| Cs–O | 3.399 | 1 | 0.0129 | 0.0406 | 0.0786 | 0.1170 | 0.1749 | 0.2328 | −4% |
| Cs–O | 3.408 | 1 | 0.0096 | 0.0213 | 0.0393 | 0.0579 | 0.0861 | 0.1145 | 20% |
| Cs–O | 3.421 | 1 | 0.0098 | 0.0213 | 0.0391 | 0.0576 | 0.0856 | 0.1138 | 11% |
| Cs–O | 3.424 | 1 | 0.0116 | 0.0258 | 0.0479 | 0.0708 | 0.1054 | 0.1402 | 9% |
| Cs–O | 3.435 | 1 | 0.0111 | 0.0257 | 0.0478 | 0.0707 | 0.1052 | 0.1400 | 13% |
| Cs–O | 3.436 | 1 | 0.0108 | 0.0221 | 0.0406 | 0.0597 | 0.0888 | 0.1181 | −3% |
| Cs–O | 3.442 | 1 | 0.0092 | 0.0232 | 0.0438 | 0.0647 | 0.0964 | 0.1281 | 4% |
| Cs–O | 3.457 | 1 | 0.0107 | 0.0224 | 0.0413 | 0.0608 | 0.0904 | 0.1202 | 8% |
| Cs–O | 3.459 | 1 | 0.0093 | 0.0196 | 0.0360 | 0.0530 | 0.0787 | 0.1046 | 13% |
| Cs–O | 3.463 | 1 | 0.0116 | 0.0251 | 0.0465 | 0.0687 | 0.1022 | 0.1359 | −4% |
| Cs–O | 3.471 | 1 | 0.0102 | 0.0213 | 0.0391 | 0.0575 | 0.0855 | 0.1136 | −2% |
| Cs–O | 3.491 | 1 | 0.0135 | 0.0347 | 0.0657 | 0.0974 | 0.1453 | 0.1934 | −16% |
| Cs–O | 3.491 | 1 | 0.0122 | 0.0282 | 0.0528 | 0.0781 | 0.1164 | 0.1548 | −14% |
| Cs–O | 3.499 | 1 | 0.0101 | 0.0249 | 0.0468 | 0.0692 | 0.1031 | 0.1371 | −5% |
| Cs–O | 3.502 | 1 | 0.0105 | 0.0227 | 0.0419 | 0.0617 | 0.0918 | 0.1221 | 3% |
| Cs–O | 3.526 | 1 | 0.0107 | 0.0222 | 0.0408 | 0.0601 | 0.0894 | 0.1188 | 8% |
| Cs–O | 3.532 | 1 | 0.0125 | 0.0297 | 0.0557 | 0.0825 | 0.1229 | 0.1636 | −19% |
| Cs–O | 3.535 | 1 | 0.0121 | 0.0302 | 0.0569 | 0.0843 | 0.1256 | 0.1671 | −1% |
| Cs–O | 3.563 | 1 | 0.0145 | 0.0387 | 0.0739 | 0.1097 | 0.1638 | 0.2181 | 10% |
| Cs–O | 3.573 | 1 | 0.0106 | 0.0239 | 0.0443 | 0.0654 | 0.0973 | 0.1294 | 1% |
| Cs–O | 3.590 | 1 | 0.0105 | 0.0231 | 0.0428 | 0.0630 | 0.0938 | 0.1247 | 4% |
| Cs–O | 3.620 | 1 | 0.0106 | 0.0220 | 0.0403 | 0.0593 | 0.0882 | 0.1173 | 2% |
| Cs–O | 3.636 | 1 | 0.0115 | 0.0259 | 0.0481 | 0.0710 | 0.1057 | 0.1406 | −4% |
| Cs–O | 3.671 | 1 | 0.0103 | 0.0216 | 0.0397 | 0.0584 | 0.0869 | 0.1155 | 0% |
| Cs–O | 3.674 | 1 | 0.0149 | 0.0420 | 0.0804 | 0.1195 | 0.1785 | 0.2376 | −3% |
| Cs–O | 3.676 | 1 | 0.0108 | 0.0248 | 0.0461 | 0.0681 | 0.1014 | 0.1349 | 0% |
| Cs–O | 3.685 | 1 | 0.0177 | 0.0589 | 0.1147 | 0.1710 | 0.2558 | 0.3407 | −20% |
| Cs–O | 3.697 | 1 | 0.0202 | 0.0669 | 0.1301 | 0.1941 | 0.2904 | 0.3868 | −27% |
| Cs–O | 3.766 | 1 | 0.0117 | 0.0278 | 0.0521 | 0.0770 | 0.1147 | 0.1526 | −20% |
| Cs–Na | 3.267 | 1 | 0.0051 | 0.0077 | 0.0129 | 0.0185 | 0.0272 | 0.0359 | 59% |
| Cs–Na | 3.304 | 1 | 0.0051 | 0.0077 | 0.0128 | 0.0184 | 0.0271 | 0.0359 | 52% |
| Cs–Na | 3.313 | 1 | 0.0051 | 0.0077 | 0.0128 | 0.0184 | 0.0270 | 0.0358 | 50% |
| Cs–Na | 3.324 | 1 | 0.0057 | 0.0095 | 0.0162 | 0.0235 | 0.0347 | 0.0460 | 50% |
| Cs–Na | 3.340 | 1 | 0.0057 | 0.0098 | 0.0169 | 0.0245 | 0.0362 | 0.0480 | 48% |
| Cs–Na | 3.392 | 1 | 0.0057 | 0.0086 | 0.0144 | 0.0208 | 0.0306 | 0.0406 | 47% |
| Cs–Na | 3.484 | 1 | 0.0065 | 0.0124 | 0.0221 | 0.0324 | 0.0480 | 0.0638 | 38% |
| Cs–Na | 3.568 | 1 | 0.0066 | 0.0111 | 0.0194 | 0.0283 | 0.0419 | 0.0556 | 43% |
| Cs–Na | 3.582 | 1 | 0.0062 | 0.0104 | 0.0181 | 0.0264 | 0.0390 | 0.0517 | 52% |
| Cs–Na | 3.587 | 1 | 0.0062 | 0.0119 | 0.0211 | 0.0308 | 0.0456 | 0.0606 | 36% |
| Cs–Na | 3.608 | 1 | 0.0060 | 0.0106 | 0.0185 | 0.0269 | 0.0398 | 0.0528 | 35% |
| Cs–Na | 3.629 | 1 | 0.0070 | 0.0151 | 0.0275 | 0.0404 | 0.0600 | 0.0798 | 26% |
| Cs–Na | 3.715 | 1 | 0.0061 | 0.0103 | 0.0178 | 0.0259 | 0.0383 | 0.0507 | 39% |
| Cs–Na | 3.741 | 1 | 0.0063 | 0.0120 | 0.0212 | 0.0310 | 0.0459 | 0.0610 | 31% |
| Cs–P | 3.457 | 1 | 0.0033 | 0.0058 | 0.0102 | 0.0148 | 0.0219 | 0.0290 | 51% |
| Cs–P | 3.699 | 1 | 0.0034 | 0.0061 | 0.0107 | 0.0155 | 0.0229 | 0.0304 | 52% |
| Cs–P | 3.745 | 1 | 0.0046 | 0.0104 | 0.0194 | 0.0286 | 0.0425 | 0.0565 | 27% |
| Cs–P | 3.749 | 1 | 0.0038 | 0.0075 | 0.0135 | 0.0198 | 0.0293 | 0.0389 | 47% |
| Cs–P | 3.771 | 1 | 0.0041 | 0.0083 | 0.0151 | 0.0222 | 0.0329 | 0.0437 | 43% |
| Cs–P | 4.046 | 1 | 0.0046 | 0.0114 | 0.0214 | 0.0315 | 0.0469 | 0.0624 | 25% |
| Cs–P | 4.086 | 1 | 0.0054 | 0.0139 | 0.0263 | 0.0389 | 0.0580 | 0.0772 | −5% |
| Cs–P | 4.286 | 1 | 0.0049 | 0.0122 | 0.0230 | 0.0339 | 0.0505 | 0.0672 | 2% |
| Cs–P | 4.338 | 1 | 0.0032 | 0.0054 | 0.0093 | 0.0135 | 0.0199 | 0.0263 | 60% |
| Cs–P | 4.436 | 1 | 0.0038 | 0.0073 | 0.0131 | 0.0191 | 0.0283 | 0.0376 | 48% |
| Cs–P | 4.549 | 1 | 0.0044 | 0.0097 | 0.0178 | 0.0263 | 0.0390 | 0.0518 | 29% |

Where a shell is narrow, a measurement sees its thermal σ² and the static variance of its lengths added together. By kind, and split at any gap of over 0.2 Å, these are:

| Pair | Contacts in the primitive cell | Mean length (Å) | Static variance (Å²) | Thermal σ² at 20 K (Å²) | At 300 K | Range of lengths (Å) | Range of σ² at 300 K |
| --- | --- | --- | --- | --- | --- | --- | --- |
| Na–O | 13 | 2.330 | 0.0092 | 0.0064 | 0.0162 | 2.209 to 2.525 | 0.0093 to 0.0330 |
| P–O | 4 | 1.549 | 0.0000 | 0.0016 | 0.0017 | 1.547 to 1.552 | 0.0016 to 0.0017 |
| V–O | 8 | 1.722 | 0.0000 | 0.0017 | 0.0019 | 1.714 to 1.730 | 0.0018 to 0.0019 |
| As–O | 4 | 1.694 | 0.0000 | 0.0016 | 0.0017 | 1.689 to 1.700 | 0.0016 to 0.0017 |
| Nb–O | 8 | 1.850 | 0.0001 | 0.0017 | 0.0018 | 1.836 to 1.866 | 0.0017 to 0.0019 |
| Cs–O | 114 | 3.221 | 0.0528 | 0.0084 | 0.0440 | 2.817 to 3.766 | 0.0132 to 0.1941 |
| Cs–Na | 14 | 3.490 | 0.0247 | 0.0060 | 0.0262 | 3.267 to 3.741 | 0.0184 to 0.0404 |
| Cs–P from 3.46 Å | 1 | 3.457 | 0.0000 | 0.0033 | 0.0148 | 3.457 to 3.457 | 0.0148 to 0.0148 |
| Cs–P from 3.70 Å | 4 | 3.741 | 0.0007 | 0.0040 | 0.0215 | 3.699 to 3.771 | 0.0155 to 0.0286 |
| Cs–P from 4.05 Å | 6 | 4.290 | 0.0320 | 0.0044 | 0.0272 | 4.046 to 4.549 | 0.0135 to 0.0389 |

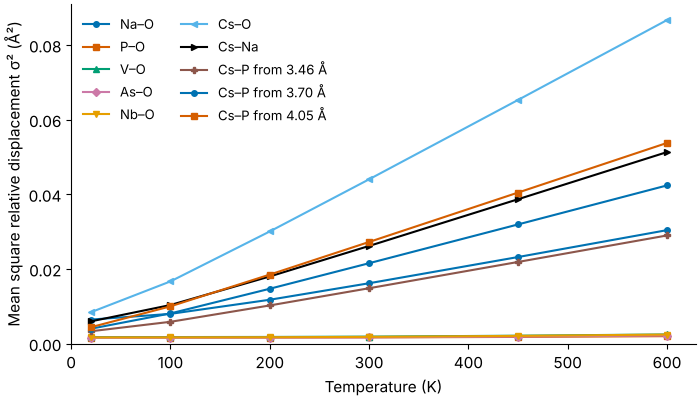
The mean σ² of each kind of near contact in S155. A stiff bond has a small value that rises slowly.

#### Pair distribution

Every pair within 13.5 Å adds a Gaussian of variance σ² at its distance. With ρᵢⱼ(r) the pairs of two elements per Å and per atom, each counted from both of its atoms, ρ the atoms per Å³ and w an element's weight, G(r) = Σ wᵢ·wⱼ·ρᵢⱼ(r)/(⟨w⟩²·r) − 4πr·ρ. Here ρ = 1/21.044. For X-rays w is taken as the atomic number, and for neutrons it is the natural element's scattering length in pymatgen's table. That length is negative for V, whose pairs with the other elements give negative peaks. At 300 K, in 1/Å²:

| r (Å) | X-rays | neutrons |
| --- | --- | --- |
| 1.20 | −0.72 | −0.72 |
| 1.30 | −0.78 | −0.78 |
| 1.40 | −0.84 | −0.83 |
| 1.50 | −0.80 | −0.35 |
| 1.60 | −0.83 | −0.37 |
| 1.70 | −0.19 | 0.13 |
| 1.80 | −0.52 | 0.20 |
| 1.90 | −0.72 | 0.06 |
| 2.00 | −1.19 | −1.16 |
| 2.10 | −1.23 | −1.10 |
| 2.20 | −1.24 | −0.90 |
| 2.30 | −1.28 | −0.87 |
| 2.40 | −1.36 | −0.99 |
| 2.50 | −1.40 | −0.68 |
| 2.60 | −1.43 | −0.89 |
| 2.70 | −1.27 | −0.31 |
| 2.80 | −0.85 | 1.06 |
| 2.90 | −0.48 | 1.20 |
| 3.00 | −0.24 | 1.55 |
| 3.10 | −0.27 | 1.21 |
| 3.20 | −0.45 | 0.53 |
| 3.30 | −0.61 | 0.18 |
| 3.40 | −0.58 | −0.02 |
| 3.50 | −0.03 | −0.12 |
| 3.60 | 1.29 | −0.02 |
| 3.70 | 2.86 | 0.24 |
| 3.80 | 3.73 | 0.43 |
| 3.90 | 3.56 | 0.36 |
| 4.00 | 2.74 | 0.09 |
| 4.10 | 1.83 | −0.23 |
| 4.20 | 1.14 | −0.48 |
| 4.30 | 0.69 | −0.62 |
| 4.40 | 0.40 | −0.63 |
| 4.50 | 0.19 | −0.51 |
| 4.60 | 0.00 | −0.30 |
| 4.70 | −0.25 | −0.10 |
| 4.80 | −0.59 | 0.06 |
| 4.90 | −0.98 | 0.15 |
| 5.00 | −1.32 | 0.13 |
| 5.10 | −1.56 | 0.01 |
| 5.20 | −1.68 | −0.14 |
| 5.30 | −1.70 | −0.25 |
| 5.40 | −1.64 | −0.30 |
| 5.50 | −1.54 | −0.32 |
| 5.60 | −1.42 | −0.31 |
| 5.70 | −1.28 | −0.29 |
| 5.80 | −1.06 | −0.22 |
| 5.90 | −0.69 | −0.07 |
| 6.00 | −0.18 | 0.16 |
| 6.10 | 0.31 | 0.43 |
| 6.20 | 0.64 | 0.66 |
| 6.30 | 0.70 | 0.75 |
| 6.40 | 0.53 | 0.66 |
| 6.50 | 0.31 | 0.48 |
| 6.60 | 0.20 | 0.26 |
| 6.70 | 0.23 | 0.09 |
| 6.80 | 0.42 | 0.01 |
| 6.90 | 0.79 | 0.06 |
| 7.00 | 1.24 | 0.18 |
| 7.10 | 1.61 | 0.28 |
| 7.20 | 1.76 | 0.30 |
| 7.30 | 1.76 | 0.28 |
| 7.40 | 1.78 | 0.30 |
| 7.50 | 1.83 | 0.36 |
| 7.60 | 1.73 | 0.35 |
| 7.70 | 1.28 | 0.18 |
| 7.80 | 0.48 | −0.11 |
| 7.90 | −0.48 | −0.42 |
| 8.00 | −1.36 | −0.67 |

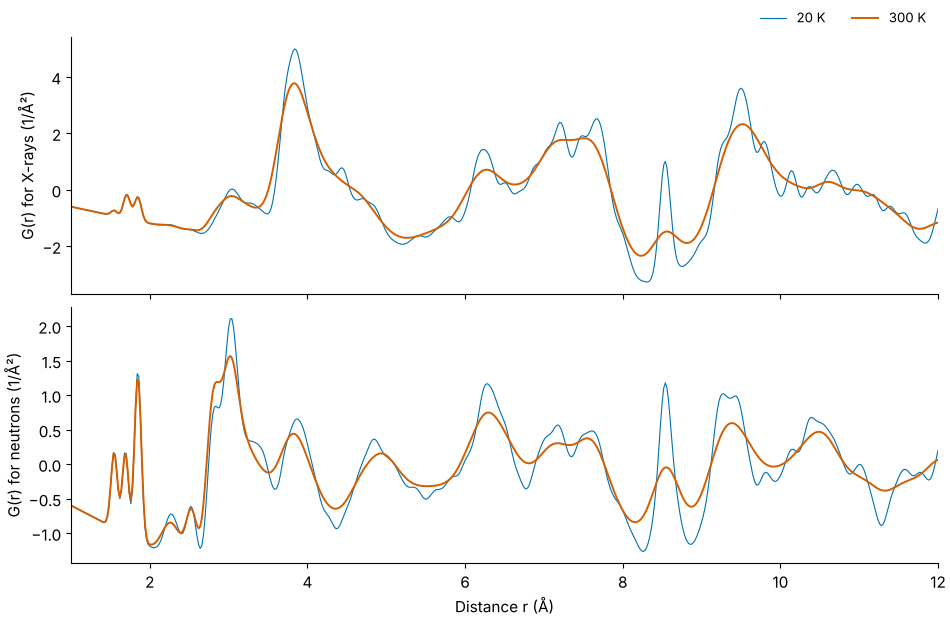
The reduced pair distribution function of S155 at 20 and 300 K, weighted for X-rays and for neutrons. The peaks' widths come from harmonic vibration alone, with no instrument's blur.

#### Kinetic energies and isotopes

An atom's kinetic energy K is half of its share of every mode's energy, and its mean force constant is its mass times its mean square angular frequency. K exceeds the classical 3kT/2 by an amount that, when hot, goes as the force constant over the mass, so among one element's sites the stiffest draws the heavy isotopes most. Modes too soft to count elsewhere are given their classical energy here. For a nominal isotope one unit heavier than the element's mean mass m, whether or not it has one, ln β = (K/kT − 3/2)/(m + 1), to first order in the mass. For the first site below at 300 K that is (57.238/25.852 − 1.5)/(16.00 + 1) = 42.01×10⁻³. Between two phases at equilibrium the difference of their 1000 ln β is the vibrational part of the fractionation, per thousand. In the heaviest elements the nucleus's size matters more.

| Element | Atoms | Nearest neighbour (Å) | K at 20 K (meV) | K at 300 K | K at 600 K | Force constant (N/m) | 1000 ln β at 300 K | At 600 K |
| --- | --- | --- | --- | --- | --- | --- | --- | --- |
| O | 1 | 1.550 | 41.269 | 57.238 | 88.279 | 290 | 42.01 | 12.20 |
| O | 1 | 1.851 | 34.559 | 51.735 | 84.780 | 191 | 29.49 | 8.22 |
| O | 1 | 1.730 | 34.147 | 51.947 | 84.958 | 197 | 29.97 | 8.42 |
| O | 1 | 1.547 | 40.356 | 57.061 | 88.243 | 290 | 41.60 | 12.16 |
| O | 1 | 1.848 | 34.403 | 52.199 | 85.107 | 201 | 30.54 | 8.59 |
| O | 1 | 1.720 | 35.735 | 52.411 | 85.198 | 203 | 31.02 | 8.69 |
| O | 1 | 1.836 | 34.082 | 51.996 | 84.994 | 198 | 30.08 | 8.46 |
| O | 1 | 1.724 | 34.844 | 52.434 | 85.261 | 205 | 31.07 | 8.77 |
| O | 1 | 1.548 | 41.620 | 57.223 | 88.264 | 290 | 41.97 | 12.18 |
| O | 1 | 1.866 | 32.885 | 51.138 | 84.449 | 183 | 28.13 | 7.84 |
| O | 1 | 1.715 | 35.485 | 52.481 | 85.265 | 205 | 31.18 | 8.77 |
| O | 1 | 1.552 | 42.130 | 57.544 | 88.441 | 295 | 42.70 | 12.38 |
| O | 1 | 1.859 | 35.133 | 52.064 | 84.961 | 196 | 30.23 | 8.43 |
| O | 1 | 1.693 | 36.890 | 54.037 | 86.211 | 231 | 34.72 | 9.85 |
| O | 1 | 1.722 | 35.628 | 52.297 | 85.125 | 201 | 30.76 | 8.61 |
| O | 1 | 1.856 | 33.118 | 51.490 | 84.680 | 189 | 28.93 | 8.11 |
| O | 1 | 1.689 | 37.865 | 54.004 | 86.143 | 229 | 34.65 | 9.77 |
| O | 1 | 1.729 | 33.821 | 51.719 | 84.815 | 193 | 29.45 | 8.26 |
| O | 1 | 1.700 | 35.885 | 53.373 | 85.792 | 219 | 33.21 | 9.37 |
| O | 1 | 1.714 | 35.241 | 52.368 | 85.204 | 204 | 30.92 | 8.70 |
| O | 1 | 1.838 | 35.161 | 52.413 | 85.203 | 203 | 31.03 | 8.70 |
| O | 1 | 1.694 | 37.651 | 53.777 | 85.987 | 224 | 34.13 | 9.59 |
| O | 1 | 1.725 | 34.129 | 52.178 | 85.121 | 202 | 30.49 | 8.61 |
| O | 1 | 1.847 | 34.479 | 51.825 | 84.850 | 194 | 29.69 | 8.30 |
| Na | 1 | 2.311 | 17.171 | 41.456 | 78.915 | 50 | 4.32 | 1.10 |
| Na | 1 | 2.267 | 19.023 | 42.056 | 79.224 | 61 | 5.29 | 1.34 |
| Na | 1 | 2.209 | 20.505 | 42.685 | 79.553 | 73 | 6.30 | 1.61 |
| P | 1 | 1.547 | 58.214 | 69.641 | 96.071 | 986 | 37.34 | 11.20 |
| V | 1 | 1.715 | 38.242 | 55.159 | 86.882 | 794 | 12.20 | 3.47 |
| V | 1 | 1.714 | 38.342 | 55.159 | 86.880 | 794 | 12.20 | 3.47 |
| As | 1 | 1.689 | 30.056 | 50.316 | 84.050 | 810 | 5.88 | 1.65 |
| Nb | 1 | 1.836 | 25.519 | 47.733 | 82.543 | 767 | 3.69 | 1.03 |
| Nb | 1 | 1.838 | 25.437 | 47.727 | 82.540 | 766 | 3.69 | 1.03 |
| Cs | 1 | 2.852 | 6.308 | 39.161 | 77.749 | 41 | 0.11 | 0.03 |
| Cs | 1 | 2.968 | 6.773 | 39.216 | 77.776 | 46 | 0.13 | 0.03 |
| Cs | 1 | 2.824 | 7.508 | 39.351 | 77.844 | 61 | 0.17 | 0.04 |
| Cs | 1 | 3.193 | 5.067 | 39.002 | 77.669 | 24 | 0.06 | 0.02 |
| Cs | 1 | 3.009 | 6.955 | 39.244 | 77.790 | 49 | 0.13 | 0.03 |
| Cs | 1 | 2.817 | 6.540 | 39.195 | 77.766 | 44 | 0.12 | 0.03 |
| Cs | 1 | 2.918 | 6.110 | 39.132 | 77.734 | 38 | 0.10 | 0.03 |
| Cs | 1 | 3.062 | 6.103 | 39.122 | 77.729 | 37 | 0.10 | 0.02 |
| Cs | 1 | 2.986 | 7.055 | 39.253 | 77.795 | 50 | 0.14 | 0.03 |
| Cs | 1 | 2.979 | 6.315 | 39.155 | 77.746 | 40 | 0.11 | 0.03 |
| Cs | 1 | 3.003 | 6.269 | 39.151 | 77.743 | 40 | 0.11 | 0.03 |
| Cs | 1 | 2.887 | 7.479 | 39.338 | 77.838 | 60 | 0.16 | 0.04 |
| Cs | 1 | 2.914 | 5.937 | 39.118 | 77.727 | 36 | 0.10 | 0.02 |
| Cs | 1 | 2.882 | 6.104 | 39.129 | 77.732 | 37 | 0.10 | 0.03 |
| Cs | 1 | 3.073 | 5.655 | 39.072 | 77.704 | 31 | 0.08 | 0.02 |

### Limits

As a test, six supercells were drawn from the harmonic phonons' own distribution of displacements, with zero-point motion. This is the rms force that the harmonic constants miss in them, as a share of the whole, at the first of 100, 300 and 600 K where it passes 40%. The test's supercell is smaller than the phonons', and has harmonic constants of its own. A large share need not shift an element's mean frequency much.

| T (K) | All atoms of S155 | O | Na | P | V | As | Nb | Cs |
| --- | --- | --- | --- | --- | --- | --- | --- | --- |
| 300 | 41% | 49% | 35% | 25% | 23% | 27% | 30% | 44% |

The motion is harmonic, so the peaks are symmetric. These values have no error bar of their own. In S155 41% of the rms force at 300 K isn't harmonic, so its values at that temperature and above are rough. No separate long-range electric term is added to the phonons, so the splitting of longitudinal from transverse optical modes is missing at Γ and rough near it. The Cs–O shell has no clear end, as the next distance after 3.766 Å is 3.857 Å. The list of Cs–Na contacts stops at a gap after 3.741 Å. The next, at 4.004 Å, is still a close one, so the count doesn't give the coordination number.

## Carrier masses

The bands are VASP's, in r²SCAN, with a Hubbard U where the polymorph has one.

### Carrier masses of Cs15Na3Nb2V2AsPO24 (S155)

State S155 stands for the polymorph. Values are also given for S154, which has no share of its own.

### Ordering S155

#### The bands

The cell, in Å, is the one relaxed in r²SCAN+rVV10, with 48 atoms. Tensors below are in its Cartesian frame, directions in square brackets are the nearest short multiples of its vectors, within 8°, and k-points are fractions of its reciprocal vectors.

```
    8.4950     0.0004     0.0011
    0.0710     8.5428     0.0049
    0.0823     4.2028    13.9262
```

The density was found in r²SCAN without spin–orbit coupling, in VASP, with plane waves to 500 eV on a 3×3×2 mesh. rVV10, which serves the forces, is left out.

VASP printed these iterations, with the energy, its change and the residuals:

```
       N       E                     dE             d eps       ncg     rms          rms(c)
DAV:   1    -0.774600710846E+03   -0.77460E+03   -0.11895E+01  7485   0.210E+01    0.240E+01
DAV:   2    -0.774498781679E+03    0.10193E+00   -0.57047E+00  8325   0.210E+01    0.122E+01
DAV:   3    -0.774435226617E+03    0.63555E-01   -0.58516E+00  8355   0.241E+01    0.902E+00
DAV:   4    -0.773438597019E+03    0.99663E+00   -0.92112E-01  8250   0.800E+00    0.198E+00
DAV:   5    -0.773448555902E+03   -0.99589E-02   -0.29014E-01  8940   0.286E+00    0.164E+00
DAV:   6    -0.773443717456E+03    0.48384E-02   -0.23511E-02  8040   0.109E+00    0.986E-01
DAV:   7    -0.773439363153E+03    0.43543E-02   -0.61553E-03  6660   0.660E-01    0.637E-01
DAV:   8    -0.773437602661E+03    0.17605E-02   -0.35111E-03  7845   0.409E-01    0.188E-01
DAV:   9    -0.773437413101E+03    0.18956E-03   -0.52155E-04  6270   0.139E-01    0.470E-02
DAV:  10    -0.773437368705E+03    0.44396E-04   -0.58730E-05  4125   0.623E-02    0.164E-02
DAV:  11    -0.773437361122E+03    0.75828E-05   -0.36643E-05  3795   0.475E-02
   1 F= -.77343736E+03 E0= -.77343736E+03  d E =-.749489E-67
```

Transport needs the bands' slopes within a few kT of each edge, which a uniform mesh smooths over where a valley is narrow. So the levels were found on a 6×6×4 mesh. No band bends sharply enough near an edge to need a finer spacing there. The mesh has 76 distinct k-points. 28 valence and 9 conduction bands come within 1.2 eV of the edges, and BoltzTraP2 fitted each by a Fourier series that reaches 103 Å in real space. The density, the levels and the fit took 2225 s on 60 CPUs (Intel Xeon).

These are the levels in eV that VASP returned at those k-points, beginning with the nearest to either edge. V1 is the highest valence level and C1 the lowest conduction level.

| k | V3 | V2 | V1 | C1 | C2 | C3 |
| --- | --- | --- | --- | --- | --- | --- |
| (0, 0, 0.5) | 1.9558 | 2.0006 | 2.0121 | 6.2046 | 6.2966 | 6.3550 |
| (0, 0, 0) | 1.9515 | 2.0013 | 2.0153 | 6.2088 | 6.2977 | 6.3542 |
| (0, 0, 0.25) | 1.9537 | 2.0010 | 2.0136 | 6.2067 | 6.2970 | 6.3547 |
| (0.167, 0, 0) | 1.9522 | 1.9938 | 2.0126 | 6.2304 | 6.3107 | 6.3611 |
| (0.167, 0, 0.25) | 1.9530 | 1.9931 | 2.0118 | 6.2290 | 6.3102 | 6.3602 |
| (0, 0.167, 0) | 1.9524 | 1.9930 | 2.0111 | 6.2322 | 6.3092 | 6.3633 |
| (0.167, 0, −0.25) | 1.9535 | 1.9931 | 2.0109 | 6.2278 | 6.3106 | 6.3614 |
| (0, 0.167, 0.25) | 1.9516 | 1.9928 | 2.0106 | 6.2303 | 6.3089 | 6.3647 |
| (0.167, 0, 0.5) | 1.9542 | 1.9923 | 2.0102 | 6.2264 | 6.3101 | 6.3605 |
| (0, 0.167, −0.25) | 1.9552 | 1.9934 | 2.0093 | 6.2296 | 6.3079 | 6.3628 |
| (0.333, 0, 0) | 1.9524 | 1.9777 | 2.0093 | 6.2864 | 6.3397 | 6.3716 |
| (0.333, 0, 0.25) | 1.9509 | 1.9766 | 2.0090 | 6.2857 | 6.3393 | 6.3704 |
| (0, 0.167, 0.5) | 1.9545 | 1.9932 | 2.0088 | 6.2278 | 6.3077 | 6.3641 |
| (0.167, −0.167, 0) | 1.9520 | 1.9862 | 2.0085 | 6.2593 | 6.3253 | 6.3686 |
| (0.5, 0, 0) | 1.9519 | 1.9697 | 2.0083 | 6.3310 | 6.3628 | 6.3793 |
| (0.333, 0, −0.25) | 1.9517 | 1.9769 | 2.0080 | 6.2838 | 6.3398 | 6.3715 |
| (0.167, −0.167, −0.25) | 1.9517 | 1.9856 | 2.0078 | 6.2569 | 6.3252 | 6.3695 |
| (0.333, 0, 0.5) | 1.9501 | 1.9759 | 2.0078 | 6.2830 | 6.3394 | 6.3703 |
| (0.5, 0, 0.25) | 1.9497 | 1.9688 | 2.0076 | 6.3294 | 6.3625 | 6.3786 |
| (0.167, −0.167, 0.25) | 1.9534 | 1.9867 | 2.0071 | 6.2570 | 6.3244 | 6.3677 |
| (0.5, 0, 0.5) | 1.9475 | 1.9679 | 2.0068 | 6.3278 | 6.3621 | 6.3778 |
| (0.167, 0.167, 0.25) | 1.9524 | 1.9876 | 2.0067 | 6.2410 | 6.3199 | 6.3716 |
| (0.167, 0.167, 0) | 1.9531 | 1.9884 | 2.0063 | 6.2420 | 6.3208 | 6.3710 |
| (0.167, −0.167, 0.5) | 1.9531 | 1.9861 | 2.0063 | 6.2548 | 6.3242 | 6.3686 |
| (0, 0.333, 0.25) | 1.9507 | 1.9753 | 2.0062 | 6.2912 | 6.3323 | 6.3824 |
| (0, 0.333, 0.5) | 1.9516 | 1.9758 | 2.0060 | 6.2881 | 6.3313 | 6.3822 |
| (0, 0.333, 0) | 1.9531 | 1.9752 | 2.0059 | 6.2927 | 6.3318 | 6.3814 |
| (0, 0.333, −0.25) | 1.9540 | 1.9757 | 2.0058 | 6.2896 | 6.3308 | 6.3813 |
| (0.167, 0.167, 0.5) | 1.9538 | 1.9876 | 2.0051 | 6.2385 | 6.3194 | 6.3712 |
| (0, 0.5, 0.5) | 1.9499 | 1.9674 | 2.0048 | 6.3329 | 6.3620 | 6.3814 |
| (0.167, 0.167, −0.25) | 1.9546 | 1.9885 | 2.0046 | 6.2395 | 6.3203 | 6.3707 |
| (0, 0.5, 0.25) | 1.9512 | 1.9674 | 2.0044 | 6.3337 | 6.3626 | 6.3819 |
| (0, 0.5, 0) | 1.9524 | 1.9674 | 2.0040 | 6.3346 | 6.3633 | 6.3824 |
| (0.167, −0.333, −0.25) | 1.9507 | 1.9697 | 2.0038 | 6.3111 | 6.3523 | 6.3865 |
| (0.167, −0.333, 0) | 1.9520 | 1.9698 | 2.0037 | 6.3126 | 6.3518 | 6.3861 |
| (0.167, −0.333, 0.25) | 1.9524 | 1.9707 | 2.0036 | 6.3098 | 6.3514 | 6.3860 |
| (0.167, −0.333, 0.5) | 1.9510 | 1.9707 | 2.0036 | 6.3083 | 6.3519 | 6.3863 |
| (0.333, −0.167, 0) | 1.9513 | 1.9734 | 2.0036 | 6.3102 | 6.3561 | 6.3789 |
| (0.333, 0.167, 0.25) | 1.9521 | 1.9732 | 2.0030 | 6.2893 | 6.3480 | 6.3821 |
| (0.333, −0.167, −0.25) | 1.9513 | 1.9726 | 2.0029 | 6.3078 | 6.3559 | 6.3792 |
| (0.333, −0.167, 0.25) | 1.9498 | 1.9737 | 2.0026 | 6.3084 | 6.3553 | 6.3785 |
| (0.333, 0.167, 0) | 1.9526 | 1.9745 | 2.0023 | 6.2895 | 6.3490 | 6.3824 |
| (0.333, −0.167, 0.5) | 1.9498 | 1.9730 | 2.0019 | 6.3060 | 6.3552 | 6.3788 |
| (0.333, 0.167, 0.5) | 1.9507 | 1.9731 | 2.0018 | 6.2870 | 6.3481 | 6.3815 |
| (0.5, 0.167, 0) | 1.9510 | 1.9670 | 2.0016 | 6.3405 | 6.3747 | 6.3861 |
| (0.5, 0.167, 0.25) | 1.9507 | 1.9662 | 2.0015 | 6.3393 | 6.3742 | 6.3859 |
| (0.167, 0.5, 0.5) | 1.9499 | 1.9649 | 2.0011 | 6.3471 | 6.3659 | 6.3906 |
| (0.333, 0.167, −0.25) | 1.9513 | 1.9744 | 2.0011 | 6.2873 | 6.3492 | 6.3818 |
| (0.167, 0.5, 0.25) | 1.9502 | 1.9653 | 2.0007 | 6.3478 | 6.3676 | 6.3904 |
| (0.167, 0.5, −0.25) | 1.9505 | 1.9644 | 2.0007 | 6.3481 | 6.3658 | 6.3913 |
| (0.5, 0.167, −0.25) | 1.9483 | 1.9671 | 2.0007 | 6.3386 | 6.3743 | 6.3853 |
| (0.167, 0.333, 0.25) | 1.9513 | 1.9738 | 2.0005 | 6.2948 | 6.3422 | 6.3898 |
| (0.5, 0.167, 0.5) | 1.9480 | 1.9662 | 2.0005 | 6.3374 | 6.3738 | 6.3852 |
| (0.167, 0.333, 0.5) | 1.9519 | 1.9738 | 2.0003 | 6.2923 | 6.3409 | 6.3897 |
| (0.167, 0.5, 0) | 1.9509 | 1.9648 | 2.0002 | 6.3488 | 6.3676 | 6.3912 |
| (0.167, 0.333, 0) | 1.9526 | 1.9737 | 1.9999 | 6.2956 | 6.3428 | 6.3889 |
| (0.167, 0.333, −0.25) | 1.9532 | 1.9737 | 1.9998 | 6.2930 | 6.3415 | 6.3889 |
| (0.333, −0.333, 0) | 1.9493 | 1.9626 | 1.9971 | 6.3460 | 6.3830 | 6.3972 |
| (0.333, −0.333, −0.25) | 1.9493 | 1.9628 | 1.9971 | 6.3446 | 6.3834 | 6.3969 |
| (0.333, −0.333, 0.25) | 1.9486 | 1.9639 | 1.9969 | 6.3438 | 6.3829 | 6.3973 |
| (0.333, −0.333, 0.5) | 1.9486 | 1.9640 | 1.9968 | 6.3424 | 6.3832 | 6.3970 |
| (0.333, 0.5, 0.5) | 1.9472 | 1.9609 | 1.9947 | 6.3691 | 6.3889 | 6.4053 |
| (0.333, 0.333, 0.25) | 1.9504 | 1.9659 | 1.9944 | 6.3279 | 6.3703 | 6.4017 |
| (0.333, 0.333, 0.5) | 1.9500 | 1.9657 | 1.9943 | 6.3256 | 6.3694 | 6.4016 |
| (0.333, 0.5, 0.25) | 1.9470 | 1.9610 | 1.9943 | 6.3699 | 6.3907 | 6.4053 |
| (0.333, 0.5, −0.25) | 1.9471 | 1.9599 | 1.9943 | 6.3701 | 6.3888 | 6.4058 |
| (0.333, 0.333, 0) | 1.9501 | 1.9660 | 1.9939 | 6.3280 | 6.3716 | 6.4013 |
| (0.333, 0.5, 0) | 1.9469 | 1.9601 | 1.9939 | 6.3708 | 6.3908 | 6.4058 |
| (0.333, 0.333, −0.25) | 1.9496 | 1.9658 | 1.9937 | 6.3256 | 6.3707 | 6.4012 |
| (0.5, 0.333, 0.25) | 1.9479 | 1.9612 | 1.9933 | 6.3639 | 6.3963 | 6.4047 |
| (0.5, 0.333, 0) | 1.9476 | 1.9606 | 1.9932 | 6.3648 | 6.3967 | 6.4047 |
| (0.5, 0.333, 0.5) | 1.9470 | 1.9616 | 1.9930 | 6.3620 | 6.3954 | 6.4045 |
| (0.5, 0.333, −0.25) | 1.9466 | 1.9611 | 1.9929 | 6.3628 | 6.3957 | 6.4044 |
| (0.5, 0.5, 0.5) | 1.9444 | 1.9596 | 1.9919 | 6.3793 | 6.4062 | 6.4124 |
| (0.5, 0.5, 0.25) | 1.9444 | 1.9587 | 1.9917 | 6.3802 | 6.4069 | 6.4130 |
| (0.5, 0.5, 0) | 1.9443 | 1.9578 | 1.9914 | 6.3811 | 6.4080 | 6.4133 |

BoltzTraP2 returned 2.0153 eV for the valence band's top and 6.2046 eV for the conduction band's bottom. Their difference is a gap of 4.189 eV, against 4.176 eV in the run that relaxed the cell, which had rVV10 and other settings. A semilocal gap is too narrow, and a hybrid functional widens it by mixing in exact exchange. In separate runs in our DFT code, the dielectric-dependent hybrid of r²SCAN made this state's gap 3.141 eV wider than r²SCAN did, so for transport the two sides were moved that much further apart. That matters only for carriers that heat excites across it, and leaves the masses as they are.

A series can swing between its points, so 28 further k-points beside the edges were calculated and kept out of the fit:

| k | V1 calculated | V1 fitted | C1 calculated | C1 fitted |
| --- | --- | --- | --- | --- |
| (0.012, −0.005, 0.011) | 2.0153 | 2.0153 | 6.2090 | 6.2090 |
| (0.009, 0.026, −0.028) | 2.0151 | 2.0151 | 6.2094 | 6.2093 |
| (−0.032, 0.016, 0.071) | 2.0150 | 2.0150 | 6.2098 | 6.2099 |
| (−0.059, 0.068, −0.057) | 2.0139 | 2.0140 | 6.2170 | 6.2172 |
| (0.012, −0.005, 0.261) | 2.0135 | 2.0135 | 6.2067 | 6.2067 |
| (0.009, 0.026, 0.222) | 2.0140 | 2.0139 | 6.2077 | 6.2077 |
| (−0.032, 0.016, 0.321) | 2.0128 | 2.0128 | 6.2070 | 6.2070 |
| (−0.059, 0.068, 0.193) | 2.0133 | 2.0133 | 6.2156 | 6.2159 |
| (0.012, −0.005, −0.489) | 2.0120 | 2.0121 | 6.2048 | 6.2048 |
| (0.009, 0.026, 0.472) | 2.0120 | 2.0120 | 6.2053 | 6.2052 |
| (−0.032, 0.016, −0.429) | 2.0120 | 2.0121 | 6.2061 | 6.2061 |
| (−0.059, 0.068, 0.443) | 2.0111 | 2.0112 | 6.2129 | 6.2132 |
| (0.012, 0.162, −0.489) | 2.0088 | 2.0088 | 6.2260 | 6.2260 |
| (0.009, 0.193, 0.472) | 2.0083 | 2.0082 | 6.2350 | 6.2349 |
| (−0.032, 0.183, −0.429) | 2.0084 | 2.0084 | 6.2350 | 6.2349 |
| (−0.059, 0.235, 0.443) | 2.0078 | 2.0076 | 6.2554 | 6.2550 |
| (0.178, −0.005, 0.011) | 2.0124 | 2.0124 | 6.2339 | 6.2338 |
| (0.175, 0.026, −0.028) | 2.0121 | 2.0119 | 6.2313 | 6.2312 |
| (0.135, 0.016, 0.071) | 2.0133 | 2.0133 | 6.2225 | 6.2226 |
| (0.108, 0.068, −0.057) | 2.0123 | 2.0123 | 6.2187 | 6.2189 |
| (0.178, −0.005, 0.261) | 2.0115 | 2.0115 | 6.2323 | 6.2322 |
| (0.175, 0.026, 0.222) | 2.0118 | 2.0117 | 6.2306 | 6.2305 |
| (0.135, 0.016, 0.321) | 2.0118 | 2.0118 | 6.2201 | 6.2202 |
| (0.108, 0.068, 0.193) | 2.0126 | 2.0124 | 6.2182 | 6.2184 |
| (0.178, −0.005, −0.489) | 2.0100 | 2.0100 | 6.2298 | 6.2297 |
| (0.175, 0.026, 0.472) | 2.0101 | 2.0100 | 6.2278 | 6.2277 |
| (0.135, 0.016, −0.429) | 2.0106 | 2.0106 | 6.2184 | 6.2186 |
| (0.108, 0.068, 0.443) | 2.0105 | 2.0104 | 6.2153 | 6.2156 |

Over all the bands, weighted by how near each level is to its edge, the root mean square miss is 0.2 meV. The series doesn't overshoot the calculated edges.

#### Valleys and band edges

A valley is a minimum of a band's distance from the gap. Minima with a barrier of under 15 meV between them count as one valley, which is placed at a point of symmetry if it holds one, and its depth is that of its lowest point. These lie within 0.3 eV of their edge. Copies are those that symmetry makes, less any that are joined in that way, and more copies or bands hold more carriers at the same energy.

| Carriers | k | Depth (eV) | Copies | Bands |
| --- | --- | --- | --- | --- |
| holes | (0, 0, 0) | 0.000 | 1 | 2 |
| holes | (0, 0, 0.5) | 0.059 | 1 | 1 |
| holes | (0, 0.5, 0) | 0.265 | 1 | 1 |
| electrons | (0, 0, 0.5) | 0.000 | 1 | 1 |
| electrons | (0, 0, 0.5) | 0.092 | 1 | 1 |
| electrons | (0, 0, 0) | 0.150 | 1 | 1 |
| electrons | (0.5, 0, 0) | 0.194 | 1 | 1 |

The highest valence band is 0.02 eV wide among the calculated points, and the lowest conduction band 0.18 eV.

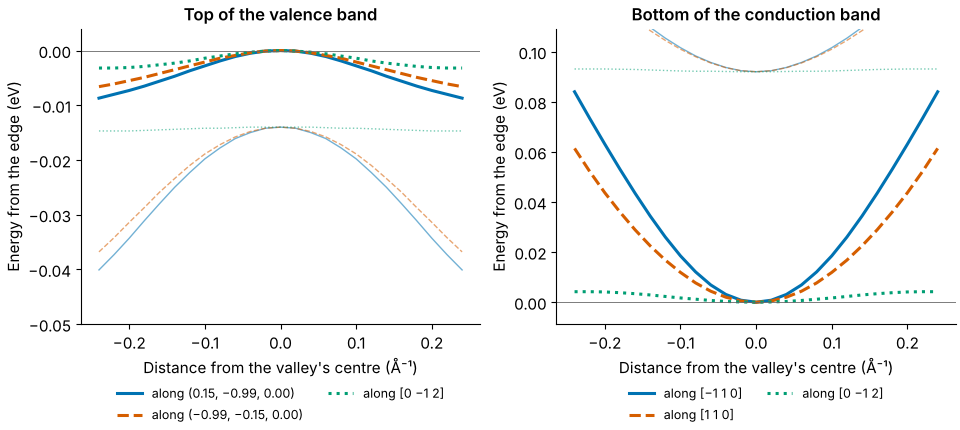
The interpolated bands of state S155 of Cs15Na3Nb2V2AsPO24 near each edge, in r²SCAN, along the three principal axes of that side's conductivity. Thick lines are the band at the edge, and thin ones any of the next three that come into view. The two panels have their own scales.

The band at the holes' edge, in eV from that edge, through k = (0, 0, 0):

| Distance (Å⁻¹) | Along (0.15, −0.99, 0.00) | Along (−0.99, −0.15, 0.00) | Along [0 −1 2] |
| --- | --- | --- | --- |
| −0.24 | −0.0087 | −0.0066 | −0.0032 |
| −0.22 | −0.0080 | −0.0061 | −0.0032 |
| −0.20 | −0.0073 | −0.0055 | −0.0031 |
| −0.18 | −0.0065 | −0.0049 | −0.0029 |
| −0.16 | −0.0056 | −0.0042 | −0.0026 |
| −0.14 | −0.0047 | −0.0035 | −0.0023 |
| −0.12 | −0.0037 | −0.0028 | −0.0019 |
| −0.10 | −0.0028 | −0.0021 | −0.0014 |
| −0.08 | −0.0019 | −0.0014 | −0.0010 |
| −0.06 | −0.0011 | −0.0009 | −0.0006 |
| −0.04 | −0.0005 | −0.0004 | −0.0003 |
| −0.02 | −0.0001 | −0.0001 | −0.0001 |
| 0.00 | 0.0000 | 0.0000 | 0.0000 |
| 0.02 | −0.0001 | −0.0001 | −0.0001 |
| 0.04 | −0.0005 | −0.0004 | −0.0003 |
| 0.06 | −0.0011 | −0.0009 | −0.0006 |
| 0.08 | −0.0019 | −0.0014 | −0.0010 |
| 0.10 | −0.0028 | −0.0021 | −0.0014 |
| 0.12 | −0.0037 | −0.0028 | −0.0019 |
| 0.14 | −0.0047 | −0.0035 | −0.0023 |
| 0.16 | −0.0056 | −0.0042 | −0.0026 |
| 0.18 | −0.0065 | −0.0049 | −0.0029 |
| 0.20 | −0.0073 | −0.0055 | −0.0031 |
| 0.22 | −0.0080 | −0.0061 | −0.0032 |
| 0.24 | −0.0087 | −0.0066 | −0.0032 |

Its rise is its mean move away from the gap at ±0.04 Å⁻¹, and a parabola has m/mₑ = 3.81 eV Å² × k² over that rise. These masses are the fitted series' at this one point, and the next section's average over all the warm carriers.

| Along | Rise (meV) | Mass (mₑ) |
| --- | --- | --- |
| (0.15, −0.99, 0.00) | 0.50 | 12 |
| (−0.99, −0.15, 0.00) | 0.40 | 15 |
| [0 −1 2] | 0.30 | 20 |

The band at the electrons' edge, in eV from that edge, through k = (0, 0, 0.5):

| Distance (Å⁻¹) | Along [−1 1 0] | Along [1 1 0] | Along [0 −1 2] |
| --- | --- | --- | --- |
| −0.24 | 0.0840 | 0.0614 | 0.0042 |
| −0.22 | 0.0734 | 0.0522 | 0.0042 |
| −0.20 | 0.0631 | 0.0437 | 0.0041 |
| −0.18 | 0.0531 | 0.0360 | 0.0038 |
| −0.16 | 0.0435 | 0.0289 | 0.0034 |
| −0.14 | 0.0344 | 0.0225 | 0.0029 |
| −0.12 | 0.0260 | 0.0168 | 0.0023 |
| −0.10 | 0.0185 | 0.0119 | 0.0017 |
| −0.08 | 0.0121 | 0.0077 | 0.0012 |
| −0.06 | 0.0069 | 0.0044 | 0.0007 |
| −0.04 | 0.0031 | 0.0020 | 0.0003 |
| −0.02 | 0.0008 | 0.0005 | 0.0001 |
| 0.00 | 0.0000 | 0.0000 | 0.0000 |
| 0.02 | 0.0008 | 0.0005 | 0.0001 |
| 0.04 | 0.0031 | 0.0020 | 0.0003 |
| 0.06 | 0.0069 | 0.0044 | 0.0007 |
| 0.08 | 0.0121 | 0.0077 | 0.0012 |
| 0.10 | 0.0185 | 0.0119 | 0.0017 |
| 0.12 | 0.0260 | 0.0168 | 0.0023 |
| 0.14 | 0.0344 | 0.0225 | 0.0029 |
| 0.16 | 0.0435 | 0.0289 | 0.0034 |
| 0.18 | 0.0531 | 0.0360 | 0.0038 |
| 0.20 | 0.0631 | 0.0437 | 0.0041 |
| 0.22 | 0.0734 | 0.0522 | 0.0042 |
| 0.24 | 0.0840 | 0.0614 | 0.0042 |

Its rises and masses are found in the same way.

| Along | Rise (meV) | Mass (mₑ) |
| --- | --- | --- |
| [−1 1 0] | 3.10 | 2.0 |
| [1 1 0] | 2.00 | 3.0 |
| [0 −1 2] | 0.30 | 20 |

#### Effective masses

The mass that counts for conduction averages over every valley and band that the carriers occupy. With one time τ between collisions, σ = ne²τ/m, so the calculated σ/τ and n give the tensor 1/m without any knowledge of τ.

For holes at 300 K, BoltzTraP2 returned these densities and conductivities, with σ/τ in 10¹⁶ S/(m s):

| Fermi level into the band (eV) | Holes per cm³ | xx | xy | xz | yy | yz | zz |
| --- | --- | --- | --- | --- | --- | --- | --- |
| −0.310 | 1.15×10¹⁶ | 0.0003 | 0.0000 | 0.0000 | 0.0004 | 0.0000 | 0.0000 |
| −0.290 | 2.49×10¹⁶ | 0.0007 | 0.0000 | 0.0000 | 0.0010 | 0.0000 | 0.0000 |
| −0.270 | 5.39×10¹⁶ | 0.0016 | −0.0001 | 0.0000 | 0.0021 | 0.0000 | 0.0001 |
| −0.250 | 1.17×10¹⁷ | 0.0034 | −0.0002 | 0.0000 | 0.0045 | 0.0000 | 0.0001 |
| −0.230 | 2.53×10¹⁷ | 0.0073 | −0.0004 | 0.0000 | 0.0098 | 0.0000 | 0.0003 |
| −0.210 | 5.49×10¹⁷ | 0.0159 | −0.0008 | 0.0000 | 0.0212 | 0.0000 | 0.0005 |
| −0.190 | 1.19×10¹⁸ | 0.0344 | −0.0017 | −0.0001 | 0.0459 | 0.0000 | 0.0012 |
| −0.170 | 2.58×10¹⁸ | 0.0745 | −0.0038 | −0.0002 | 0.0994 | 0.0000 | 0.0026 |
| −0.150 | 5.58×10¹⁸ | 0.1613 | −0.0081 | −0.0005 | 0.2151 | 0.0000 | 0.0055 |
| −0.130 | 1.21×10¹⁹ | 0.3487 | −0.0176 | −0.0011 | 0.4648 | 0.0000 | 0.0120 |
| −0.110 | 2.61×10¹⁹ | 0.7511 | −0.0380 | −0.0023 | 1.0008 | 0.0000 | 0.0257 |
| −0.090 | 5.61×10¹⁹ | 1.6065 | −0.0816 | −0.0048 | 2.1379 | 0.0001 | 0.0547 |

Between those rows, the 1.0×10¹⁷ holes per cm³ of a net doping of 10¹⁷ have this σ/τ, in the same unit:

```
    0.002892    -0.000146    -0.000009
   -0.000146     0.003857     0.000000
   -0.000009     0.000000     0.000099
```

Dividing by ne²/mₑ = 0.2818, also in that unit, gives 1/m in 1/mₑ:

```
    0.01026    -0.00052    -0.00003
   -0.00052     0.01369     0.00000
   -0.00003     0.00000     0.00035
```

Its principal masses are over 30 along (−0.15, 0.99, 0.00), over 30 along (0.99, 0.15, 0.00) and over 30 along [0 −1 2]. The conductivity mass of grains side by side is their harmonic mean, 123 mₑ, which says only that the band is flat and its carriers are localised. The Fermi level lies 0.254 eV from the edge, inside the gap, where one parabolic band of free electrons would hold 1.36×10¹⁵ per cm³. The density-of-states mass is therefore (1.00×10¹⁷/1.36×10¹⁵)^(2/3) = 17.6 mₑ.

With four different tenths of the k-points left out of the fit, though never the two at the edges, the conductivity mass is 123.8, 123.9, 123.9 and 123.4. Its largest change, 0.48 mₑ, is taken as the error from the sampling.

For electrons at 300 K, BoltzTraP2 returned these densities and conductivities, with σ/τ in 10¹⁶ S/(m s):

| Fermi level into the band (eV) | Electrons per cm³ | xx | xy | xz | yy | yz | zz |
| --- | --- | --- | --- | --- | --- | --- | --- |
| −0.250 | 1.37×10¹⁶ | 0.0111 | −0.0021 | 0.0000 | 0.0122 | 0.0000 | 0.0001 |
| −0.230 | 2.97×10¹⁶ | 0.0240 | −0.0045 | 0.0000 | 0.0265 | 0.0000 | 0.0002 |
| −0.210 | 6.43×10¹⁶ | 0.0520 | −0.0098 | 0.0000 | 0.0574 | 0.0001 | 0.0004 |
| −0.190 | 1.39×10¹⁷ | 0.1128 | −0.0212 | −0.0001 | 0.1245 | 0.0002 | 0.0008 |
| −0.170 | 3.02×10¹⁷ | 0.2444 | −0.0459 | −0.0002 | 0.2698 | 0.0005 | 0.0017 |
| −0.150 | 6.54×10¹⁷ | 0.5293 | −0.0995 | −0.0005 | 0.5843 | 0.0011 | 0.0037 |
| −0.130 | 1.42×10¹⁸ | 1.1454 | −0.2152 | −0.0010 | 1.2643 | 0.0023 | 0.0080 |
| −0.110 | 3.06×10¹⁸ | 2.4736 | −0.4645 | −0.0022 | 2.7303 | 0.0049 | 0.0172 |
| −0.090 | 6.59×10¹⁸ | 5.3191 | −0.9972 | −0.0046 | 5.8712 | 0.0105 | 0.0368 |
| −0.070 | 1.41×10¹⁹ | 11.3348 | −2.1180 | −0.0096 | 12.5123 | 0.0222 | 0.0774 |
| −0.050 | 2.96×10¹⁹ | 23.7133 | −4.4002 | −0.0194 | 26.1801 | 0.0455 | 0.1578 |
| −0.030 | 6.06×10¹⁹ | 47.8844 | −8.7588 | −0.0364 | 52.8786 | 0.0887 | 0.3031 |

Between those rows, the 1.0×10¹⁷ electrons per cm³ of a net doping of 10¹⁷ have this σ/τ, in the same unit:

```
    0.080947    -0.015219    -0.000071
   -0.015219     0.089344     0.000161
   -0.000071     0.000161     0.000566
```

Dividing by ne²/mₑ = 0.2818, also in that unit, gives 1/m in 1/mₑ:

```
    0.28726    -0.05401    -0.00025
   -0.05401     0.31706     0.00057
   -0.00025     0.00057     0.00201
```

Its principal masses are 2.8 along [−1 1 0], 4.1 along [1 1 0] and over 30 along [0 −1 2]. The conductivity mass of grains side by side is their harmonic mean, 4.95 mₑ. The Fermi level lies 0.199 eV from the edge, inside the gap, where one parabolic band of free electrons would hold 1.16×10¹⁶ per cm³. The density-of-states mass is therefore (1.00×10¹⁷/1.16×10¹⁶)^(2/3) = 4.21 mₑ.

With four different tenths of the k-points left out of the fit, though never the two at the edges, the conductivity mass is 4.942, 4.935, 4.936 and 4.948. Its largest change, 0.013 mₑ, is taken as the error from the sampling. BoltzTraP2's four fits and sums, for both carriers, took 22 s on 4 CPUs (Intel Xeon @ 2.80GHz).

Hotter carriers reach further from the edge, where a band is no longer a parabola and other valleys begin:

| Carriers | T (K) | Lightest | Middle | Heaviest | Conductivity mass | Density-of-states mass |
| --- | --- | --- | --- | --- | --- | --- |
| holes | 300 | over 30 | over 30 | over 30 | over 30 | 17.6 |
| holes | 600 | over 30 | over 30 | over 30 | over 30 | 12.3 |
| holes | 900 | over 30 | over 30 | over 30 | over 30 | 9.58 |
| electrons | 300 | 2.79 | 4.06 | over 30 | 4.95 | 4.21 |
| electrons | 600 | 5.42 | 7.14 | over 30 | 9.23 | 4.49 |
| electrons | 900 | 9.11 | 11.4 | over 30 | 15.1 | 4.62 |

#### The undoped crystal

A band holds carriers as N = 2(m kT/2πħ²)^(3/2) levels at its edge would, with m the density-of-states mass above. Heat then excites nᵢ = √(N_c N_v) exp(−E_g/2kT) of each kind. The gap is 4.189 + 3.141 = 7.330 eV, with the correction from the dielectric-dependent hybrid of r²SCAN, and is kept at its value for atoms at rest.

| T (K) | N_c (per cm³) | N_v (per cm³) | E_g/2kT | nᵢ (per cm³) | Fermi level above the valence top (eV) |
| --- | --- | --- | --- | --- | --- |
| 300 | 2.17×10²⁰ | 1.85×10²¹ | 141.77 | 1.70×10⁻⁴¹ | 3.693 |
| 600 | 6.76×10²⁰ | 3.06×10²¹ | 70.89 | 2.35×10⁻¹⁰ | 3.704 |
| 900 | 1.30×10²¹ | 3.87×10²¹ | 47.26 | 6.70 | 3.708 |

### Ordering S154

#### The bands

The cell, in Å, is the one relaxed in r²SCAN+rVV10, with 48 atoms. Tensors below are in its Cartesian frame, directions in square brackets are the nearest short multiples of its vectors, within 8°, and k-points are fractions of its reciprocal vectors.

```
    8.4732    -0.0040    -0.0106
    0.0623     8.5909    -0.0015
    0.2374     4.2687    13.8450
```

The density was found in r²SCAN without spin–orbit coupling, in VASP, with plane waves to 500 eV on a 3×3×2 mesh. rVV10, which serves the forces, is left out.

VASP printed these iterations, with the energy, its change and the residuals:

```
       N       E                     dE             d eps       ncg     rms          rms(c)
DAV:   1    -0.774040729965E+03   -0.77404E+03   -0.11087E+01  7065   0.172E+01    0.240E+01
DAV:   2    -0.773957352755E+03    0.83377E-01   -0.30727E+00  8340   0.159E+01    0.996E+00
DAV:   3    -0.774381104141E+03   -0.42375E+00   -0.39372E+00  8400   0.195E+01    0.841E+00
DAV:   4    -0.773412652285E+03    0.96845E+00   -0.85411E-01  8505   0.809E+00    0.189E+00
DAV:   5    -0.773426918169E+03   -0.14266E-01   -0.24497E-01  8910   0.231E+00    0.180E+00
DAV:   6    -0.773422019629E+03    0.48985E-02   -0.18264E-02  7845   0.900E-01    0.751E-01
DAV:   7    -0.773420561577E+03    0.14581E-02   -0.62729E-03  7230   0.703E-01    0.523E-01
DAV:   8    -0.773419403596E+03    0.11580E-02   -0.16630E-03  6915   0.352E-01    0.249E-01
DAV:   9    -0.773419278433E+03    0.12516E-03   -0.33237E-04  5625   0.125E-01    0.949E-02
DAV:  10    -0.773419226076E+03    0.52357E-04   -0.77293E-05  4335   0.638E-02    0.218E-02
DAV:  11    -0.773419212491E+03    0.13585E-04   -0.33259E-05  3870   0.486E-02    0.157E-02
DAV:  12    -0.773419211566E+03    0.92524E-06   -0.32103E-05  3405   0.385E-02
   1 F= -.77341921E+03 E0= -.77341921E+03  d E =-.176228E-61
```

Transport needs the bands' slopes within a few kT of each edge, which a uniform mesh smooths over where a valley is narrow. So the levels were found on a 6×6×4 mesh. No band bends sharply enough near an edge to need a finer spacing there. The mesh has 76 distinct k-points. 28 valence and 13 conduction bands come within 1.2 eV of the edges, and BoltzTraP2 fitted each by a Fourier series that reaches 102 Å in real space. The density, the levels and the fit took 3300 s on 60 CPUs (AMD EPYC).

These are the levels in eV that VASP returned at those k-points, beginning with the nearest to either edge. V1 is the highest valence level and C1 the lowest conduction level.

| k | V3 | V2 | V1 | C1 | C2 | C3 |
| --- | --- | --- | --- | --- | --- | --- |
| (0, 0, 0.5) | 1.9659 | 2.0375 | 2.0687 | 6.3030 | 6.3501 | 6.3529 |
| (0, 0, 0) | 1.9626 | 2.0403 | 2.0681 | 6.3021 | 6.3398 | 6.3702 |
| (0, 0, 0.25) | 1.9643 | 2.0388 | 2.0683 | 6.3026 | 6.3426 | 6.3639 |
| (0.167, 0, 0.25) | 1.9596 | 2.0289 | 2.0664 | 6.3159 | 6.3525 | 6.3735 |
| (0.167, 0, 0) | 1.9595 | 2.0301 | 2.0658 | 6.3156 | 6.3490 | 6.3797 |
| (0.167, 0, 0.5) | 1.9606 | 2.0276 | 2.0658 | 6.3157 | 6.3586 | 6.3641 |
| (0.5, 0, 0) | 1.9476 | 1.9960 | 2.0653 | 6.3549 | 6.3793 | 6.4114 |
| (0.167, 0, −0.25) | 1.9605 | 2.0287 | 2.0652 | 6.3154 | 6.3515 | 6.3739 |
| (0.333, 0, 0.25) | 1.9501 | 2.0061 | 2.0652 | 6.3416 | 6.3726 | 6.3949 |
| (0.333, 0, 0) | 1.9521 | 2.0073 | 2.0650 | 6.3421 | 6.3687 | 6.4003 |
| (0.5, 0, 0.25) | 1.9453 | 1.9950 | 2.0649 | 6.3539 | 6.3826 | 6.4068 |
| (0.5, 0, 0.5) | 1.9428 | 1.9940 | 2.0645 | 6.3530 | 6.3860 | 6.4022 |
| (0.333, 0, 0.5) | 1.9492 | 2.0050 | 2.0644 | 6.3407 | 6.3764 | 6.3890 |
| (0.333, 0, −0.25) | 1.9512 | 2.0062 | 2.0642 | 6.3411 | 6.3714 | 6.3954 |
| (0, 0.167, 0.25) | 1.9586 | 2.0388 | 2.0540 | 6.3155 | 6.3489 | 6.3748 |
| (0, 0.167, 0.5) | 1.9607 | 2.0379 | 2.0548 | 6.3155 | 6.3550 | 6.3647 |
| (0, 0.167, −0.25) | 1.9603 | 2.0388 | 2.0547 | 6.3167 | 6.3531 | 6.3675 |
| (0.167, 0.167, 0.25) | 1.9636 | 2.0286 | 2.0543 | 6.3269 | 6.3562 | 6.3850 |
| (0.167, 0.167, 0.5) | 1.9643 | 2.0282 | 2.0543 | 6.3265 | 6.3600 | 6.3773 |
| (0, 0.167, 0) | 1.9581 | 2.0397 | 2.0539 | 6.3166 | 6.3480 | 6.3764 |
| (0.333, 0.167, 0.25) | 1.9597 | 2.0039 | 2.0541 | 6.3512 | 6.3727 | 6.4055 |
| (0.333, 0.167, 0.5) | 1.9581 | 2.0037 | 2.0538 | 6.3499 | 6.3761 | 6.3993 |
| (0.333, 0.167, 0) | 1.9597 | 2.0054 | 2.0535 | 6.3539 | 6.3729 | 6.4037 |
| (0.167, 0.167, −0.25) | 1.9643 | 2.0292 | 2.0534 | 6.3278 | 6.3594 | 6.3780 |
| (0.167, 0.167, 0) | 1.9636 | 2.0297 | 2.0533 | 6.3284 | 6.3553 | 6.3857 |
| (0.333, 0.167, −0.25) | 1.9581 | 2.0053 | 2.0531 | 6.3522 | 6.3785 | 6.3958 |
| (0.5, 0.167, 0) | 1.9507 | 1.9925 | 2.0529 | 6.3673 | 6.3839 | 6.4123 |
| (0.5, 0.167, 0.25) | 1.9514 | 1.9911 | 2.0528 | 6.3643 | 6.3812 | 6.4166 |
| (0.5, 0.167, −0.25) | 1.9481 | 1.9927 | 2.0524 | 6.3653 | 6.3941 | 6.4010 |
| (0.5, 0.167, 0.5) | 1.9488 | 1.9913 | 2.0523 | 6.3627 | 6.3858 | 6.4104 |
| (0.167, −0.167, 0.25) | 1.9504 | 2.0268 | 2.0515 | 6.3305 | 6.3611 | 6.3758 |
| (0.333, −0.167, 0) | 1.9464 | 2.0029 | 2.0515 | 6.3557 | 6.3730 | 6.4032 |
| (0.167, −0.167, 0) | 1.9495 | 2.0274 | 2.0513 | 6.3304 | 6.3551 | 6.3849 |
| (0.333, −0.167, 0.25) | 1.9448 | 2.0028 | 2.0511 | 6.3547 | 6.3811 | 6.3934 |
| (0.167, −0.167, 0.5) | 1.9517 | 2.0256 | 2.0507 | 6.3289 | 6.3606 | 6.3759 |
| (0.333, −0.167, −0.25) | 1.9480 | 2.0015 | 2.0507 | 6.3534 | 6.3708 | 6.4059 |
| (0.167, −0.167, −0.25) | 1.9507 | 2.0261 | 2.0505 | 6.3289 | 6.3549 | 6.3847 |
| (0.333, −0.167, 0.5) | 1.9463 | 2.0015 | 2.0502 | 6.3526 | 6.3758 | 6.3988 |
| (0, 0.5, 0.5) | 1.9427 | 2.0160 | 2.0406 | 6.3610 | 6.3741 | 6.4034 |
| (0, 0.5, 0.25) | 1.9439 | 2.0161 | 2.0400 | 6.3633 | 6.3761 | 6.3974 |
| (0, 0.333, 0) | 1.9493 | 2.0279 | 2.0396 | 6.3479 | 6.3668 | 6.3880 |
| (0, 0.5, 0) | 1.9451 | 2.0162 | 2.0396 | 6.3663 | 6.3800 | 6.3895 |
| (0, 0.333, 0.25) | 1.9479 | 2.0275 | 2.0395 | 6.3457 | 6.3648 | 6.3934 |
| (0, 0.333, 0.5) | 1.9491 | 2.0285 | 2.0395 | 6.3436 | 6.3680 | 6.3892 |
| (0, 0.333, −0.25) | 1.9505 | 2.0289 | 2.0395 | 6.3453 | 6.3733 | 6.3812 |
| (0.167, 0.333, 0.5) | 1.9588 | 2.0224 | 2.0348 | 6.3526 | 6.3724 | 6.3985 |
| (0.167, 0.333, −0.25) | 1.9594 | 2.0225 | 2.0348 | 6.3555 | 6.3748 | 6.3924 |
| (0.167, 0.333, 0) | 1.9593 | 2.0218 | 2.0343 | 6.3589 | 6.3712 | 6.3960 |
| (0.167, 0.333, 0.25) | 1.9586 | 2.0217 | 2.0343 | 6.3548 | 6.3709 | 6.4011 |
| (0.333, 0.333, 0.5) | 1.9632 | 1.9972 | 2.0332 | 6.3691 | 6.3883 | 6.4174 |
| (0.333, 0.333, −0.25) | 1.9624 | 1.9980 | 2.0330 | 6.3751 | 6.3903 | 6.4091 |
| (0.333, 0.333, 0.25) | 1.9636 | 1.9969 | 2.0327 | 6.3720 | 6.3879 | 6.4183 |
| (0.333, 0.333, 0) | 1.9628 | 1.9977 | 2.0325 | 6.3810 | 6.3866 | 6.4103 |
| (0.167, −0.333, 0) | 1.9446 | 2.0194 | 2.0320 | 6.3602 | 6.3723 | 6.3948 |
| (0.167, −0.333, −0.25) | 1.9444 | 2.0186 | 2.0316 | 6.3570 | 6.3694 | 6.4014 |
| (0.167, −0.333, 0.25) | 1.9462 | 2.0202 | 2.0313 | 6.3573 | 6.3793 | 6.3885 |
| (0.5, 0.333, 0) | 1.9578 | 1.9847 | 2.0313 | 6.3924 | 6.3977 | 6.4173 |
| (0.5, 0.333, 0.25) | 1.9594 | 1.9835 | 2.0313 | 6.3814 | 6.3972 | 6.4288 |
| (0.5, 0.333, 0.5) | 1.9590 | 1.9843 | 2.0311 | 6.3778 | 6.3982 | 6.4284 |
| (0.5, 0.333, −0.25) | 1.9575 | 1.9856 | 2.0310 | 6.3852 | 6.4024 | 6.4169 |
| (0.167, 0.5, −0.25) | 1.9494 | 2.0111 | 2.0309 | 6.3716 | 6.3823 | 6.4048 |
| (0.167, 0.5, 0.5) | 1.9494 | 2.0112 | 2.0308 | 6.3680 | 6.3818 | 6.4098 |
| (0.167, −0.333, 0.5) | 1.9459 | 2.0195 | 2.0308 | 6.3550 | 6.3727 | 6.3976 |
| (0.167, 0.5, 0) | 1.9505 | 2.0109 | 2.0306 | 6.3764 | 6.3865 | 6.3958 |
| (0.167, 0.5, 0.25) | 1.9505 | 2.0110 | 2.0304 | 6.3714 | 6.3846 | 6.4033 |
| (0.333, −0.333, 0) | 1.9502 | 1.9949 | 2.0304 | 6.3815 | 6.3885 | 6.4097 |
| (0.333, −0.333, −0.25) | 1.9515 | 1.9938 | 2.0300 | 6.3739 | 6.3865 | 6.4192 |
| (0.333, −0.333, 0.25) | 1.9508 | 1.9958 | 2.0296 | 6.3766 | 6.3944 | 6.4064 |
| (0.333, −0.333, 0.5) | 1.9521 | 1.9948 | 2.0292 | 6.3712 | 6.3885 | 6.4173 |
| (0.333, 0.5, −0.25) | 1.9591 | 1.9905 | 2.0240 | 6.3843 | 6.4001 | 6.4220 |
| (0.333, 0.5, 0) | 1.9590 | 1.9909 | 2.0237 | 6.3946 | 6.4005 | 6.4123 |
| (0.333, 0.5, 0.5) | 1.9599 | 1.9910 | 2.0233 | 6.3787 | 6.4001 | 6.4276 |
| (0.333, 0.5, 0.25) | 1.9598 | 1.9914 | 2.0230 | 6.3845 | 6.4018 | 6.4209 |
| (0.5, 0.5, 0) | 1.9616 | 1.9802 | 2.0224 | 6.4031 | 6.4082 | 6.4233 |
| (0.5, 0.5, 0.25) | 1.9625 | 1.9801 | 2.0222 | 6.3906 | 6.4103 | 6.4329 |
| (0.5, 0.5, 0.5) | 1.9635 | 1.9799 | 2.0222 | 6.3841 | 6.4095 | 6.4396 |

BoltzTraP2 returned 2.0687 eV for the valence band's top and 6.3021 eV for the conduction band's bottom. Their difference is a gap of 4.233 eV, against 4.225 eV in the run that relaxed the cell, which had rVV10 and other settings. A semilocal gap is too narrow, and a hybrid functional widens it by mixing in exact exchange. In separate runs in our DFT code, the dielectric-dependent hybrid of r²SCAN made this state's gap 3.139 eV wider than r²SCAN did, so for transport the two sides were moved that much further apart. That matters only for carriers that heat excites across it, and leaves the masses as they are.

A series can swing between its points, so 28 further k-points beside the edges were calculated and kept out of the fit:

| k | V1 calculated | V1 fitted | C1 calculated | C1 fitted |
| --- | --- | --- | --- | --- |
| (0.012, −0.005, 0.011) | 2.0681 | 2.0681 | 6.3022 | 6.3022 |
| (0.009, 0.026, −0.028) | 2.0677 | 2.0676 | 6.3026 | 6.3026 |
| (−0.032, 0.016, 0.071) | 2.0678 | 2.0677 | 6.3028 | 6.3028 |
| (−0.059, 0.068, −0.057) | 2.0650 | 2.0646 | 6.3069 | 6.3069 |
| (0.012, −0.005, 0.261) | 2.0684 | 2.0683 | 6.3028 | 6.3028 |
| (0.009, 0.026, 0.222) | 2.0679 | 2.0678 | 6.3028 | 6.3028 |
| (−0.032, 0.016, 0.321) | 2.0680 | 2.0679 | 6.3033 | 6.3033 |
| (−0.059, 0.068, 0.193) | 2.0647 | 2.0643 | 6.3065 | 6.3065 |
| (0.012, −0.005, −0.489) | 2.0686 | 2.0686 | 6.3031 | 6.3031 |
| (0.009, 0.026, 0.472) | 2.0683 | 2.0683 | 6.3033 | 6.3033 |
| (−0.032, 0.016, −0.429) | 2.0684 | 2.0683 | 6.3038 | 6.3037 |
| (−0.059, 0.068, 0.443) | 2.0651 | 2.0649 | 6.3070 | 6.3070 |
| (0.012, 0.162, 0.261) | 2.0549 | 2.0548 | 6.3147 | 6.3147 |
| (0.009, 0.193, 0.222) | 2.0500 | 2.0507 | 6.3197 | 6.3198 |
| (−0.032, 0.183, 0.321) | 2.0511 | 2.0515 | 6.3184 | 6.3185 |
| (−0.059, 0.235, 0.193) | 2.0419 | 2.0446 | 6.3294 | 6.3297 |
| (0.012, 0.162, −0.489) | 2.0557 | 2.0556 | 6.3149 | 6.3148 |
| (0.009, 0.193, 0.472) | 2.0508 | 2.0515 | 6.3193 | 6.3192 |
| (−0.032, 0.183, −0.429) | 2.0519 | 2.0523 | 6.3189 | 6.3189 |
| (−0.059, 0.235, 0.443) | 2.0424 | 2.0447 | 6.3283 | 6.3284 |
| (0.178, −0.005, 0.011) | 2.0656 | 2.0656 | 6.3175 | 6.3174 |
| (0.175, 0.026, −0.028) | 2.0654 | 2.0654 | 6.3171 | 6.3170 |
| (0.135, 0.016, 0.071) | 2.0665 | 2.0665 | 6.3114 | 6.3113 |
| (0.108, 0.068, −0.057) | 2.0645 | 2.0643 | 6.3104 | 6.3103 |
| (0.178, −0.005, 0.261) | 2.0662 | 2.0662 | 6.3178 | 6.3177 |
| (0.175, 0.026, 0.222) | 2.0661 | 2.0662 | 6.3172 | 6.3171 |
| (0.135, 0.016, 0.321) | 2.0669 | 2.0669 | 6.3117 | 6.3116 |
| (0.108, 0.068, 0.193) | 2.0651 | 2.0650 | 6.3101 | 6.3101 |

Over all the bands, weighted by how near each level is to its edge, the root mean square miss is 0.5 meV. The series doesn't overshoot the calculated edges.

#### Valleys and band edges

A valley is a minimum of a band's distance from the gap. Minima with a barrier of under 15 meV between them count as one valley, which is placed at a point of symmetry if it holds one, and its depth is that of its lowest point. These lie within 0.3 eV of their edge. Copies are those that symmetry makes, less any that are joined in that way, and more copies or bands hold more carriers at the same energy.

| Carriers | k | Depth (eV) | Copies | Bands |
| --- | --- | --- | --- | --- |
| holes | (0, 0, 0.5) | 0.000 | 1 | 1 |
| holes | (0, 0, 0) | 0.028 | 1 | 1 |
| holes | (0, 0, 0.5) | 0.103 | 1 | 1 |
| holes | (0, 0, 0.5) | 0.232 | 1 | 1 |
| holes | (0, 0, 0) | 0.278 | 1 | 1 |
| electrons | (0, 0, 0) | 0.000 | 1 | 1 |
| electrons | (0, 0, 0) | 0.038 | 1 | 1 |
| electrons | (0, 0, 0.5) | 0.051 | 1 | 1 |
| electrons | (0, 0, 0) | 0.109 | 1 | 1 |

The highest valence band is 0.05 eV wide among the calculated points, and the lowest conduction band 0.10 eV.

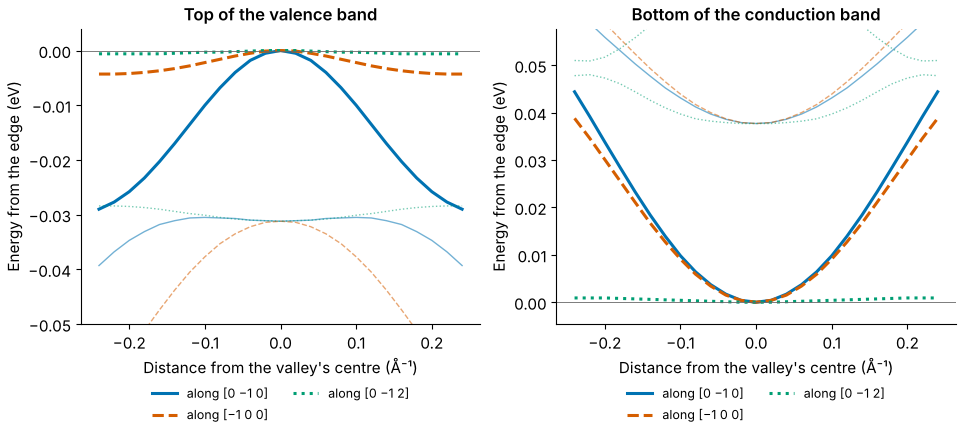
The interpolated bands of state S154 of Cs15Na3Nb2V2AsPO24 (S155) near each edge, in r²SCAN, along the three principal axes of that side's conductivity. Thick lines are the band at the edge, and thin ones any of the next three that come into view. The two panels have their own scales.

The band at the holes' edge, in eV from that edge, through k = (0, 0, 0.5):

| Distance (Å⁻¹) | Along [0 −1 0] | Along [−1 0 0] | Along [0 −1 2] |
| --- | --- | --- | --- |
| −0.24 | −0.0290 | −0.0043 | −0.0006 |
| −0.22 | −0.0277 | −0.0043 | −0.0006 |
| −0.20 | −0.0258 | −0.0042 | −0.0006 |
| −0.18 | −0.0233 | −0.0040 | −0.0006 |
| −0.16 | −0.0203 | −0.0037 | −0.0006 |
| −0.14 | −0.0170 | −0.0033 | −0.0005 |
| −0.12 | −0.0135 | −0.0028 | −0.0004 |
| −0.10 | −0.0100 | −0.0022 | −0.0003 |
| −0.08 | −0.0068 | −0.0016 | −0.0003 |
| −0.06 | −0.0040 | −0.0010 | −0.0002 |
| −0.04 | −0.0018 | −0.0005 | −0.0001 |
| −0.02 | −0.0005 | −0.0001 | 0.0000 |
| 0.00 | 0.0000 | 0.0000 | 0.0000 |
| 0.02 | −0.0005 | −0.0001 | 0.0000 |
| 0.04 | −0.0018 | −0.0005 | −0.0001 |
| 0.06 | −0.0040 | −0.0010 | −0.0002 |
| 0.08 | −0.0068 | −0.0016 | −0.0003 |
| 0.10 | −0.0100 | −0.0022 | −0.0003 |
| 0.12 | −0.0135 | −0.0028 | −0.0004 |
| 0.14 | −0.0170 | −0.0033 | −0.0005 |
| 0.16 | −0.0203 | −0.0037 | −0.0006 |
| 0.18 | −0.0233 | −0.0040 | −0.0006 |
| 0.20 | −0.0258 | −0.0042 | −0.0006 |
| 0.22 | −0.0277 | −0.0043 | −0.0006 |
| 0.24 | −0.0290 | −0.0043 | −0.0006 |

Its rise is its mean move away from the gap at ±0.04 Å⁻¹, and a parabola has m/mₑ = 3.81 eV Å² × k² over that rise. These masses are the fitted series' at this one point, and the next section's average over all the warm carriers. A rise that is smaller than the fit's miss of 0.5 meV gives only a rough one.

| Along | Rise (meV) | Mass (mₑ) |
| --- | --- | --- |
| [0 −1 0] | 1.80 | 3.4 |
| [−1 0 0] | 0.50 | 12 |
| [0 −1 2] | 0.10 | flat |

The band at the electrons' edge, in eV from that edge, through k = (0, 0, 0):

| Distance (Å⁻¹) | Along [0 −1 0] | Along [−1 0 0] | Along [0 −1 2] |
| --- | --- | --- | --- |
| −0.24 | 0.0444 | 0.0388 | 0.0009 |
| −0.22 | 0.0392 | 0.0346 | 0.0009 |
| −0.20 | 0.0338 | 0.0301 | 0.0009 |
| −0.18 | 0.0285 | 0.0256 | 0.0008 |
| −0.16 | 0.0233 | 0.0211 | 0.0007 |
| −0.14 | 0.0184 | 0.0167 | 0.0006 |
| −0.12 | 0.0139 | 0.0127 | 0.0005 |
| −0.10 | 0.0098 | 0.0091 | 0.0004 |
| −0.08 | 0.0064 | 0.0059 | 0.0003 |
| −0.06 | 0.0037 | 0.0034 | 0.0002 |
| −0.04 | 0.0017 | 0.0015 | 0.0001 |
| −0.02 | 0.0004 | 0.0004 | 0.0000 |
| 0.00 | 0.0000 | 0.0000 | 0.0000 |
| 0.02 | 0.0004 | 0.0004 | 0.0000 |
| 0.04 | 0.0017 | 0.0015 | 0.0001 |
| 0.06 | 0.0037 | 0.0034 | 0.0002 |
| 0.08 | 0.0064 | 0.0059 | 0.0003 |
| 0.10 | 0.0098 | 0.0091 | 0.0004 |
| 0.12 | 0.0139 | 0.0127 | 0.0005 |
| 0.14 | 0.0184 | 0.0167 | 0.0006 |
| 0.16 | 0.0233 | 0.0211 | 0.0007 |
| 0.18 | 0.0285 | 0.0256 | 0.0008 |
| 0.20 | 0.0338 | 0.0301 | 0.0009 |
| 0.22 | 0.0392 | 0.0346 | 0.0009 |
| 0.24 | 0.0444 | 0.0388 | 0.0009 |

Its rises and masses are found in the same way.

| Along | Rise (meV) | Mass (mₑ) |
| --- | --- | --- |
| [0 −1 0] | 1.70 | 3.6 |
| [−1 0 0] | 1.50 | 4.1 |
| [0 −1 2] | 0.10 | flat |

#### Effective masses

The mass that counts for conduction averages over every valley and band that the carriers occupy. With one time τ between collisions, σ = ne²τ/m, so the calculated σ/τ and n give the tensor 1/m without any knowledge of τ.

For holes at 300 K, BoltzTraP2 returned these densities and conductivities, with σ/τ in 10¹⁶ S/(m s):

| Fermi level into the band (eV) | Holes per cm³ | xx | xy | xz | yy | yz | zz |
| --- | --- | --- | --- | --- | --- | --- | --- |
| −0.300 | 1.07×10¹⁶ | 0.0007 | 0.0000 | 0.0000 | 0.0019 | 0.0000 | 0.0000 |
| −0.280 | 2.33×10¹⁶ | 0.0014 | 0.0000 | 0.0000 | 0.0042 | 0.0000 | 0.0000 |
| −0.260 | 5.04×10¹⁶ | 0.0031 | 0.0000 | 0.0000 | 0.0090 | 0.0000 | 0.0000 |
| −0.240 | 1.09×10¹⁷ | 0.0067 | 0.0000 | 0.0000 | 0.0195 | 0.0000 | 0.0001 |
| −0.220 | 2.37×10¹⁷ | 0.0144 | 0.0001 | 0.0000 | 0.0424 | 0.0000 | 0.0001 |
| −0.200 | 5.13×10¹⁷ | 0.0313 | 0.0002 | 0.0000 | 0.0918 | 0.0000 | 0.0003 |
| −0.180 | 1.11×10¹⁸ | 0.0678 | 0.0005 | 0.0000 | 0.1989 | 0.0000 | 0.0006 |
| −0.160 | 2.41×10¹⁸ | 0.1469 | 0.0011 | 0.0001 | 0.4306 | 0.0001 | 0.0013 |
| −0.140 | 5.22×10¹⁸ | 0.3181 | 0.0024 | 0.0002 | 0.9312 | 0.0002 | 0.0029 |
| −0.120 | 1.13×10¹⁹ | 0.6882 | 0.0051 | 0.0004 | 2.0080 | 0.0005 | 0.0062 |
| −0.100 | 2.43×10¹⁹ | 1.4861 | 0.0108 | 0.0009 | 4.3042 | 0.0010 | 0.0133 |
| −0.080 | 5.22×10¹⁹ | 3.1946 | 0.0226 | 0.0018 | 9.1092 | 0.0023 | 0.0284 |

Between those rows, the 1.0×10¹⁷ holes per cm³ of a net doping of 10¹⁷ have this σ/τ, in the same unit:

```
    0.006090     0.000046     0.000004
    0.000046     0.017881     0.000004
    0.000004     0.000004     0.000055
```

Dividing by ne²/mₑ = 0.2818, also in that unit, gives 1/m in 1/mₑ:

```
    0.02161     0.00016     0.00001
    0.00016     0.06346     0.00001
    0.00001     0.00001     0.00019
```

Its principal masses are 16 along [0 1 0], over 30 along [1 0 0] and over 30 along [0 −1 2]. The conductivity mass of grains side by side is their harmonic mean, 35.2 mₑ, which says only that the band is flat and its carriers are localised. The Fermi level lies 0.242 eV from the edge, inside the gap, where one parabolic band of free electrons would hold 2.13×10¹⁵ per cm³. The density-of-states mass is therefore (1.00×10¹⁷/2.13×10¹⁵)^(2/3) = 13.0 mₑ.

With four different tenths of the k-points left out of the fit, though never the two at the edges, the conductivity mass is 35.22, 35.43, 35.36 and 35.15. Its largest change, 0.24 mₑ, is taken as the error from the sampling.

For electrons at 300 K, BoltzTraP2 returned these densities and conductivities, with σ/τ in 10¹⁶ S/(m s):

| Fermi level into the band (eV) | Electrons per cm³ | xx | xy | xz | yy | yz | zz |
| --- | --- | --- | --- | --- | --- | --- | --- |
| −0.280 | 1.25×10¹⁶ | 0.0029 | −0.0001 | 0.0000 | 0.0033 | 0.0000 | 0.0002 |
| −0.260 | 2.71×10¹⁶ | 0.0062 | −0.0001 | 0.0000 | 0.0071 | 0.0000 | 0.0004 |
| −0.240 | 5.88×10¹⁶ | 0.0135 | −0.0003 | 0.0000 | 0.0154 | −0.0001 | 0.0009 |
| −0.220 | 1.27×10¹⁷ | 0.0292 | −0.0006 | 0.0000 | 0.0334 | −0.0002 | 0.0020 |
| −0.200 | 2.76×10¹⁷ | 0.0633 | −0.0012 | 0.0001 | 0.0724 | −0.0004 | 0.0044 |
| −0.180 | 5.99×10¹⁷ | 0.1371 | −0.0027 | 0.0002 | 0.1568 | −0.0008 | 0.0095 |
| −0.160 | 1.30×10¹⁸ | 0.2969 | −0.0058 | 0.0004 | 0.3396 | −0.0018 | 0.0207 |
| −0.140 | 2.81×10¹⁸ | 0.6427 | −0.0124 | 0.0010 | 0.7352 | −0.0040 | 0.0448 |
| −0.120 | 6.08×10¹⁸ | 1.3888 | −0.0268 | 0.0021 | 1.5887 | −0.0086 | 0.0971 |
| −0.100 | 1.31×10¹⁹ | 2.9907 | −0.0574 | 0.0045 | 3.4212 | −0.0186 | 0.2100 |
| −0.080 | 2.83×10¹⁹ | 6.3917 | −0.1211 | 0.0097 | 7.3120 | −0.0403 | 0.4534 |
| −0.060 | 6.04×10¹⁹ | 13.4491 | −0.2480 | 0.0211 | 15.3859 | −0.0866 | 0.9744 |

Between those rows, the 1.0×10¹⁷ electrons per cm³ of a net doping of 10¹⁷ have this σ/τ, in the same unit:

```
    0.022891    -0.000444     0.000034
   -0.000444     0.026185    -0.000141
    0.000034    -0.000141     0.001594
```

Dividing by ne²/mₑ = 0.2818, also in that unit, gives 1/m in 1/mₑ:

```
    0.08123    -0.00158     0.00012
   -0.00158     0.09292    -0.00050
    0.00012    -0.00050     0.00566
```

Its principal masses are 11 along [0 1 0], 12 along [1 0 0] and over 30 along [0 −1 2]. The conductivity mass of grains side by side is their harmonic mean, 16.7 mₑ. The Fermi level lies 0.226 eV from the edge, inside the gap, where one parabolic band of free electrons would hold 3.96×10¹⁵ per cm³. The density-of-states mass is therefore (1.00×10¹⁷/3.96×10¹⁵)^(2/3) = 8.60 mₑ.

With four different tenths of the k-points left out of the fit, though never the two at the edges, the conductivity mass is 16.69, 16.70, 16.69 and 16.71. Its largest change, 0.025 mₑ, is taken as the error from the sampling. BoltzTraP2's four fits and sums, for both carriers, took 22 s on 4 CPUs (Intel Xeon @ 2.80GHz).

Hotter carriers reach further from the edge, where a band is no longer a parabola and other valleys begin:

| Carriers | T (K) | Lightest | Middle | Heaviest | Conductivity mass | Density-of-states mass |
| --- | --- | --- | --- | --- | --- | --- |
| holes | 300 | 15.8 | over 30 | over 30 | over 30 | 13.0 |
| holes | 600 | over 30 | over 30 | over 30 | over 30 | 9.90 |
| holes | 900 | over 30 | over 30 | over 30 | over 30 | 8.23 |
| electrons | 300 | 10.7 | 12.3 | over 30 | 16.7 | 8.60 |
| electrons | 600 | 25.3 | 26.7 | over 30 | over 30 | 8.63 |
| electrons | 900 | over 30 | over 30 | over 30 | over 30 | 7.73 |

#### The undoped crystal

A band holds carriers as N = 2(m kT/2πħ²)^(3/2) levels at its edge would, with m the density-of-states mass above. Heat then excites nᵢ = √(N_c N_v) exp(−E_g/2kT) of each kind. The gap is 4.233 + 3.139 = 7.372 eV, with the correction from the dielectric-dependent hybrid of r²SCAN, and is kept at its value for atoms at rest.

| T (K) | N_c (per cm³) | N_v (per cm³) | E_g/2kT | nᵢ (per cm³) | Fermi level above the valence top (eV) |
| --- | --- | --- | --- | --- | --- |
| 300 | 6.33×10²⁰ | 1.18×10²¹ | 142.59 | 1.02×10⁻⁴¹ | 3.694 |
| 600 | 1.80×10²¹ | 2.21×10²¹ | 71.29 | 2.17×10⁻¹⁰ | 3.692 |
| 900 | 2.80×10²¹ | 3.08×10²¹ | 47.53 | 6.70 | 3.690 |

#### Limits

A mass's error bar is its largest change when a tenth of the k-points is left out of the fit. That covers the sampling alone, and not the functional or the model. No Boltzmann mobility of S155 is given for holes. The holes' conductivity mass is over 3 electron masses, so they would go only about an atomic spacing between collisions, and band transport doesn't describe them. No Boltzmann mobility of S155 is given for electrons. The electrons' conductivity mass is over 3 electron masses, so they would go only about an atomic spacing between collisions, and band transport doesn't describe them. Whether the crystal can be doped is a question for its defects.

## Thermoelectric transport

The bands are VASP's, in r²SCAN, with a Hubbard U where the polymorph has one.

### Thermoelectric transport in Cs15Na3Nb2V2AsPO24 (S155)

State S155 stands for the polymorph. Values are also given for S154, which has no share of its own. The bands, and any rates of scattering, are those of the calculation of the carriers.

### Ordering S155

#### From the bands alone

The Seebeck coefficient S is the mean entropy that a carrier takes with it, over its charge. It depends on how the time between collisions changes with energy, and not on its size, so with few carriers, all of one kind, the bands nearly settle it. Rigid bands are filled to each doping. Two simple models show how much it hangs on the scattering: one time for all carriers, and a rate in proportion to the density of states, as sound waves give. σ/τ is the conductivity for each second of that one time. A mean S is tr(σS)/tr σ, in which each direction counts by its conductivity, so off-diagonal terms can put it outside the three entries shown. The second model's rate can turn the sign of S, which is that model's doing and no prediction. Where heat excites about as many carriers as the doping gives, electrons and holes cancel in S, which then hangs on the gap and on the ratio of their times.

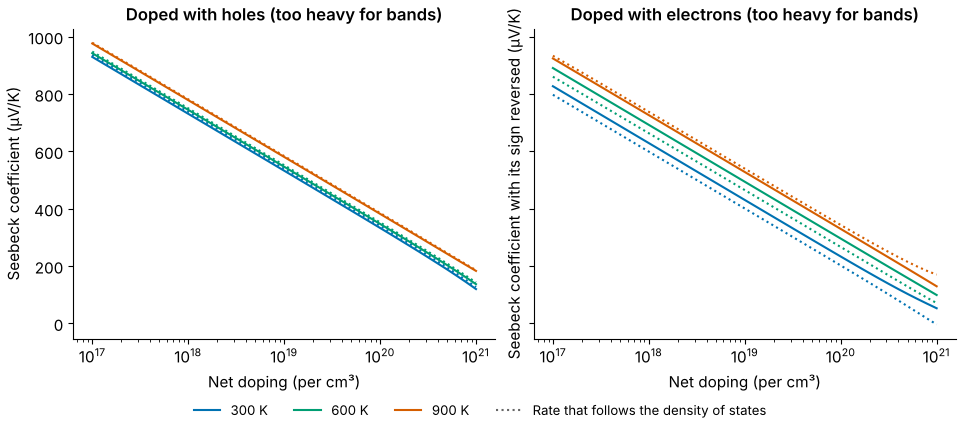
The Seebeck coefficient of state S155 of Cs15Na3Nb2V2AsPO24 from its bands alone, for grains side by side. Solid lines give every carrier the same time between collisions, and dotted ones a rate of scattering in proportion to the density of states. Where the carriers are too heavy for bands, the values are only formal.

With holes, which are too heavy for band transport, so that these are formal values, BoltzTraP2's sums give the following, with S in μV/K:

| T (K) | Net doping per cm³ | Fermi level into the band (eV) | S xx | S yy | S zz | Mean S | Mean S in the second model | σ/τ (S/(m s)) |
| --- | --- | --- | --- | --- | --- | --- | --- | --- |
| 300 | 10¹⁷ | −0.254 | +934 | +927 | +917 | +930 | +937 | 2.28×10¹³ |
| 300 | 3×10¹⁷ | −0.226 | +839 | +832 | +823 | +835 | +842 | 6.85×10¹³ |
| 300 | 10¹⁸ | −0.194 | +736 | +729 | +719 | +731 | +739 | 2.28×10¹⁴ |
| 300 | 3×10¹⁸ | −0.166 | +641 | +634 | +624 | +637 | +644 | 6.84×10¹⁴ |
| 300 | 10¹⁹ | −0.135 | +537 | +530 | +521 | +533 | +540 | 2.28×10¹⁵ |
| 300 | 3×10¹⁹ | −0.106 | +442 | +435 | +426 | +438 | +445 | 6.81×10¹⁵ |
| 300 | 10²⁰ | −0.075 | +337 | +330 | +323 | +333 | +340 | 2.24×10¹⁶ |
| 300 | 3×10²⁰ | −0.045 | +239 | +233 | +228 | +235 | +243 | 6.45×10¹⁶ |
| 300 | 10²¹ | −0.008 | +123 | +118 | +127 | +120 | +127 | 1.85×10¹⁷ |
| 600 | 10¹⁷ | −0.534 | +944 | +940 | +997 | +943 | +948 | 1.17×10¹³ |
| 600 | 3×10¹⁷ | −0.477 | +850 | +846 | +910 | +849 | +854 | 3.52×10¹³ |
| 600 | 10¹⁸ | −0.415 | +746 | +742 | +809 | +745 | +751 | 1.17×10¹⁴ |
| 600 | 3×10¹⁸ | −0.358 | +652 | +648 | +715 | +651 | +656 | 3.52×10¹⁴ |
| 600 | 10¹⁹ | −0.296 | +548 | +544 | +612 | +547 | +552 | 1.17×10¹⁵ |
| 600 | 3×10¹⁹ | −0.239 | +453 | +449 | +518 | +452 | +457 | 3.50×10¹⁵ |
| 600 | 10²⁰ | −0.176 | +348 | +344 | +415 | +347 | +353 | 1.15×10¹⁶ |
| 600 | 3×10²⁰ | −0.117 | +251 | +247 | +323 | +250 | +255 | 3.32×10¹⁶ |
| 600 | 10²¹ | −0.047 | +138 | +133 | +230 | +137 | +143 | 9.55×10¹⁶ |
| 900 | 10¹⁷ | −0.819 | +977 | +966 | +1163 | +977 | +979 | 8.08×10¹² |
| 900 | 3×10¹⁷ | −0.734 | +883 | +871 | +1072 | +883 | +886 | 2.43×10¹³ |
| 900 | 10¹⁸ | −0.641 | +779 | +768 | +970 | +779 | +782 | 8.09×10¹³ |
| 900 | 3×10¹⁸ | −0.555 | +685 | +673 | +876 | +685 | +688 | 2.43×10¹⁴ |
| 900 | 10¹⁹ | −0.462 | +581 | +569 | +773 | +581 | +584 | 8.08×10¹⁴ |
| 900 | 3×10¹⁹ | −0.377 | +487 | +475 | +678 | +486 | +489 | 2.42×10¹⁵ |
| 900 | 10²⁰ | −0.282 | +383 | +370 | +576 | +382 | +385 | 7.97×10¹⁵ |
| 900 | 3×10²⁰ | −0.194 | +287 | +275 | +485 | +287 | +290 | 2.31×10¹⁶ |
| 900 | 10²¹ | −0.091 | +183 | +168 | +395 | +183 | +186 | 6.87×10¹⁶ |

With four different tenths of the k-points left out of the fit, the mean S at 300 K and 10¹⁹ holes per cm³ is +533.0, +532.9, +533.0 and +533.0.

With electrons, which are too heavy for band transport, so that these are formal values, BoltzTraP2's sums give the following, with S in μV/K:

| T (K) | Net doping per cm³ | Fermi level into the band (eV) | S xx | S yy | S zz | Mean S | Mean S in the second model | σ/τ (S/(m s)) |
| --- | --- | --- | --- | --- | --- | --- | --- | --- |
| 300 | 10¹⁷ | −0.199 | −829 | −829 | −764 | −828 | −798 | 5.70×10¹⁴ |
| 300 | 3×10¹⁷ | −0.170 | −734 | −735 | −670 | −733 | −703 | 1.71×10¹⁵ |
| 300 | 10¹⁸ | −0.139 | −630 | −631 | −566 | −629 | −599 | 5.69×10¹⁵ |
| 300 | 3×10¹⁸ | −0.111 | −536 | −536 | −471 | −535 | −505 | 1.71×10¹⁶ |
| 300 | 10¹⁹ | −0.079 | −432 | −432 | −368 | −431 | −401 | 5.67×10¹⁶ |
| 300 | 3×10¹⁹ | −0.050 | −337 | −338 | −274 | −336 | −306 | 1.69×10¹⁷ |
| 300 | 10²⁰ | −0.015 | −235 | −235 | −174 | −234 | −202 | 5.46×10¹⁷ |
| 300 | 3×10²⁰ | +0.023 | −143 | −144 | −90 | −142 | −106 | 1.49×10¹⁸ |
| 300 | 10²¹ | +0.079 | −53 | −54 | −25 | −53 | +3 | 3.39×10¹⁸ |
| 600 | 10¹⁷ | −0.456 | −892 | −892 | −875 | −891 | −861 | 3.05×10¹⁴ |
| 600 | 3×10¹⁷ | −0.399 | −797 | −797 | −789 | −796 | −767 | 9.16×10¹⁴ |
| 600 | 10¹⁸ | −0.337 | −694 | −694 | −689 | −693 | −663 | 3.05×10¹⁵ |
| 600 | 3×10¹⁸ | −0.280 | −599 | −599 | −596 | −598 | −569 | 9.15×10¹⁵ |
| 600 | 10¹⁹ | −0.218 | −495 | −495 | −493 | −494 | −465 | 3.04×10¹⁶ |
| 600 | 3×10¹⁹ | −0.160 | −401 | −401 | −399 | −400 | −371 | 9.05×10¹⁶ |
| 600 | 10²⁰ | −0.096 | −297 | −297 | −300 | −296 | −267 | 2.93×10¹⁷ |
| 600 | 3×10²⁰ | −0.035 | −203 | −203 | −218 | −202 | −172 | 8.10×10¹⁷ |
| 600 | 10²¹ | +0.042 | −100 | −99 | −165 | −99 | −71 | 2.04×10¹⁸ |
| 900 | 10¹⁷ | −0.734 | −925 | −924 | −1118 | −925 | −934 | 1.86×10¹⁴ |
| 900 | 3×10¹⁷ | −0.649 | −831 | −830 | −1028 | −830 | −841 | 5.59×10¹⁴ |
| 900 | 10¹⁸ | −0.556 | −727 | −726 | −927 | −727 | −738 | 1.86×10¹⁵ |
| 900 | 3×10¹⁸ | −0.471 | −632 | −631 | −834 | −632 | −644 | 5.59×10¹⁵ |
| 900 | 10¹⁹ | −0.377 | −529 | −528 | −731 | −528 | −540 | 1.86×10¹⁶ |
| 900 | 3×10¹⁹ | −0.292 | −434 | −433 | −638 | −434 | −446 | 5.54×10¹⁶ |
| 900 | 10²⁰ | −0.197 | −330 | −329 | −540 | −330 | −344 | 1.81×10¹⁷ |
| 900 | 3×10²⁰ | −0.108 | −235 | −234 | −461 | −235 | −253 | 5.11×10¹⁷ |
| 900 | 10²¹ | −0.002 | −130 | −128 | −403 | −130 | −170 | 1.38×10¹⁸ |

With four different tenths of the k-points left out of the fit, the mean S at 300 K and 10¹⁹ electrons per cm³ is −430.6, −430.4, −430.6 and −430.7.

### Ordering S154

#### From the bands alone

The Seebeck coefficient S is the mean entropy that a carrier takes with it, over its charge. It depends on how the time between collisions changes with energy, and not on its size, so with few carriers, all of one kind, the bands nearly settle it. Rigid bands are filled to each doping. Two simple models show how much it hangs on the scattering: one time for all carriers, and a rate in proportion to the density of states, as sound waves give. σ/τ is the conductivity for each second of that one time. A mean S is tr(σS)/tr σ, in which each direction counts by its conductivity, so off-diagonal terms can put it outside the three entries shown. The second model's rate can turn the sign of S, which is that model's doing and no prediction. Where heat excites about as many carriers as the doping gives, electrons and holes cancel in S, which then hangs on the gap and on the ratio of their times.

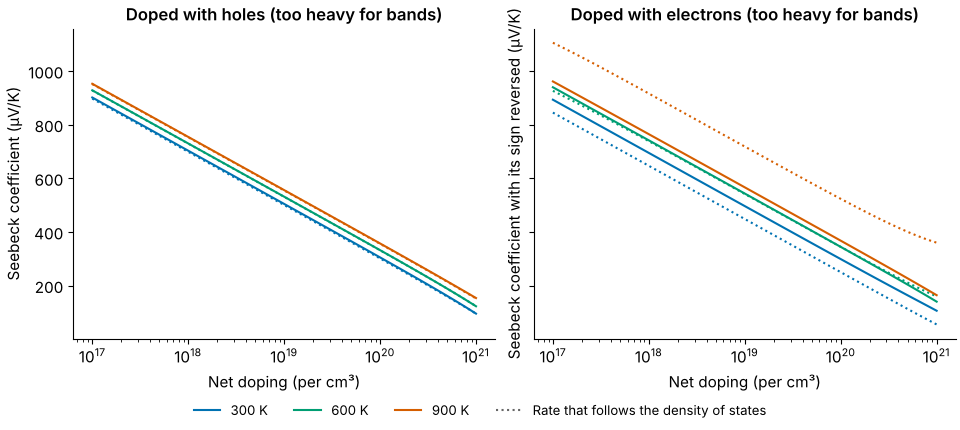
The Seebeck coefficient of state S154 of Cs15Na3Nb2V2AsPO24 (S155) from its bands alone, for grains side by side. Solid lines give every carrier the same time between collisions, and dotted ones a rate of scattering in proportion to the density of states. Where the carriers are too heavy for bands, the values are only formal.

With holes, which are too heavy for band transport, so that these are formal values, BoltzTraP2's sums give the following, with S in μV/K:

| T (K) | Net doping per cm³ | Fermi level into the band (eV) | S xx | S yy | S zz | Mean S | Mean S in the second model | σ/τ (S/(m s)) |
| --- | --- | --- | --- | --- | --- | --- | --- | --- |
| 300 | 10¹⁷ | −0.242 | +975 | +876 | +925 | +901 | +897 | 8.01×10¹³ |
| 300 | 3×10¹⁷ | −0.214 | +880 | +781 | +833 | +807 | +802 | 2.40×10¹⁴ |
| 300 | 10¹⁸ | −0.183 | +777 | +678 | +730 | +703 | +699 | 8.01×10¹⁴ |
| 300 | 3×10¹⁸ | −0.154 | +682 | +583 | +636 | +608 | +604 | 2.40×10¹⁵ |
| 300 | 10¹⁹ | −0.123 | +578 | +479 | +533 | +504 | +500 | 7.98×10¹⁵ |
| 300 | 3×10¹⁹ | −0.095 | +483 | +384 | +438 | +410 | +405 | 2.38×10¹⁶ |
| 300 | 10²⁰ | −0.063 | +377 | +279 | +335 | +305 | +301 | 7.76×10¹⁶ |
| 300 | 3×10²⁰ | −0.032 | +277 | +180 | +242 | +208 | +205 | 2.19×10¹⁷ |
| 300 | 10²¹ | +0.007 | +153 | +60 | +144 | +95 | +95 | 5.77×10¹⁷ |
| 600 | 10¹⁷ | −0.517 | +958 | +908 | +1116 | +928 | +928 | 4.02×10¹³ |
| 600 | 3×10¹⁷ | −0.460 | +864 | +814 | +1029 | +834 | +833 | 1.20×10¹⁴ |
| 600 | 10¹⁸ | −0.398 | +760 | +710 | +929 | +730 | +729 | 4.01×10¹⁴ |
| 600 | 3×10¹⁸ | −0.341 | +665 | +615 | +835 | +635 | +635 | 1.20×10¹⁵ |
| 600 | 10¹⁹ | −0.279 | +561 | +511 | +731 | +531 | +531 | 4.01×10¹⁵ |
| 600 | 3×10¹⁹ | −0.222 | +466 | +416 | +637 | +436 | +436 | 1.20×10¹⁶ |
| 600 | 10²⁰ | −0.159 | +362 | +312 | +535 | +332 | +332 | 3.92×10¹⁶ |
| 600 | 3×10²⁰ | −0.100 | +263 | +214 | +446 | +235 | +235 | 1.12×10¹⁷ |
| 600 | 10²¹ | −0.028 | +147 | +101 | +361 | +123 | +123 | 3.11×10¹⁷ |
| 900 | 10¹⁷ | −0.801 | +966 | +935 | +1215 | +952 | +951 | 2.59×10¹³ |
| 900 | 3×10¹⁷ | −0.716 | +871 | +841 | +1122 | +858 | +857 | 7.77×10¹³ |
| 900 | 10¹⁸ | −0.623 | +767 | +737 | +1021 | +754 | +753 | 2.59×10¹⁴ |
| 900 | 3×10¹⁸ | −0.538 | +673 | +642 | +926 | +660 | +658 | 7.76×10¹⁴ |
| 900 | 10¹⁹ | −0.444 | +569 | +539 | +823 | +556 | +555 | 2.58×10¹⁵ |
| 900 | 3×10¹⁹ | −0.359 | +474 | +444 | +728 | +461 | +460 | 7.72×10¹⁵ |
| 900 | 10²⁰ | −0.264 | +370 | +339 | +625 | +357 | +356 | 2.54×10¹⁶ |
| 900 | 3×10²⁰ | −0.176 | +273 | +243 | +530 | +261 | +260 | 7.31×10¹⁶ |
| 900 | 10²¹ | −0.072 | +161 | +135 | +426 | +153 | +152 | 2.11×10¹⁷ |

With four different tenths of the k-points left out of the fit, the mean S at 300 K and 10¹⁹ holes per cm³ is +504.3, +504.4, +504.3 and +504.3.

With electrons, which are too heavy for band transport, so that these are formal values, BoltzTraP2's sums give the following, with S in μV/K:

| T (K) | Net doping per cm³ | Fermi level into the band (eV) | S xx | S yy | S zz | Mean S | Mean S in the second model | σ/τ (S/(m s)) |
| --- | --- | --- | --- | --- | --- | --- | --- | --- |
| 300 | 10¹⁷ | −0.226 | −893 | −887 | −993 | −893 | −845 | 1.69×10¹⁴ |
| 300 | 3×10¹⁷ | −0.198 | −798 | −792 | −898 | −798 | −750 | 5.07×10¹⁴ |
| 300 | 10¹⁸ | −0.167 | −695 | −688 | −794 | −695 | −647 | 1.69×10¹⁵ |
| 300 | 3×10¹⁸ | −0.138 | −600 | −594 | −700 | −600 | −552 | 5.06×10¹⁵ |
| 300 | 10¹⁹ | −0.107 | −496 | −490 | −596 | −496 | −448 | 1.68×10¹⁶ |
| 300 | 3×10¹⁹ | −0.078 | −402 | −396 | −500 | −402 | −354 | 5.00×10¹⁶ |
| 300 | 10²⁰ | −0.046 | −299 | −292 | −394 | −299 | −250 | 1.62×10¹⁷ |
| 300 | 3×10²⁰ | −0.016 | −207 | −198 | −294 | −206 | −156 | 4.47×10¹⁷ |
| 300 | 10²¹ | +0.023 | −110 | −95 | −174 | −106 | −55 | 1.15×10¹⁸ |
| 600 | 10¹⁷ | −0.507 | −944 | −931 | −978 | −939 | −926 | 7.63×10¹³ |
| 600 | 3×10¹⁷ | −0.450 | −849 | −837 | −885 | −845 | −839 | 2.29×10¹⁴ |
| 600 | 10¹⁸ | −0.388 | −746 | −733 | −782 | −741 | −738 | 7.63×10¹⁴ |
| 600 | 3×10¹⁸ | −0.331 | −651 | −638 | −688 | −647 | −645 | 2.29×10¹⁵ |
| 600 | 10¹⁹ | −0.268 | −547 | −534 | −584 | −543 | −541 | 7.61×10¹⁵ |
| 600 | 3×10¹⁹ | −0.211 | −453 | −440 | −489 | −448 | −447 | 2.27×10¹⁶ |
| 600 | 10²⁰ | −0.148 | −349 | −335 | −385 | −344 | −344 | 7.45×10¹⁶ |
| 600 | 3×10²⁰ | −0.090 | −253 | −239 | −288 | −248 | −252 | 2.13×10¹⁷ |
| 600 | 10²¹ | −0.020 | −146 | −129 | −175 | −140 | −159 | 6.04×10¹⁷ |
| 900 | 10¹⁷ | −0.794 | −964 | −952 | −1012 | −961 | −1106 | 4.90×10¹³ |
| 900 | 3×10¹⁷ | −0.709 | −870 | −858 | −919 | −868 | −1018 | 1.47×10¹⁴ |
| 900 | 10¹⁸ | −0.616 | −767 | −755 | −816 | −764 | −916 | 4.91×10¹⁴ |
| 900 | 3×10¹⁸ | −0.530 | −673 | −660 | −722 | −670 | −822 | 1.47×10¹⁵ |
| 900 | 10¹⁹ | −0.437 | −569 | −556 | −619 | −566 | −718 | 4.90×10¹⁵ |
| 900 | 3×10¹⁹ | −0.351 | −474 | −462 | −524 | −471 | −624 | 1.47×10¹⁶ |
| 900 | 10²⁰ | −0.257 | −370 | −357 | −420 | −367 | −523 | 4.82×10¹⁶ |
| 900 | 3×10²⁰ | −0.170 | −274 | −261 | −325 | −272 | −436 | 1.40×10¹⁷ |
| 900 | 10²¹ | −0.067 | −166 | −153 | −221 | −164 | −360 | 4.09×10¹⁷ |

With four different tenths of the k-points left out of the fit, the mean S at 300 K and 10¹⁹ electrons per cm³ is −496.2, −496.2, −496.3 and −496.1.

#### Limits

The error bar on a Seebeck coefficient from the bands alone is its largest change when a tenth of the k-points is left out of the fit. That covers the sampling alone, and not the functional or the model. No power factor of S155 is given for holes. The holes' conductivity mass is over 3 electron masses, so they would go only about an atomic spacing between collisions, and band transport doesn't describe them. No power factor of S155 is given for electrons. The electrons' conductivity mass is over 3 electron masses, so they would go only about an atomic spacing between collisions, and band transport doesn't describe them. The holes are so heavy that they may hop, and the Seebeck coefficient of a band then doesn't apply. The electrons are so heavy that they may hop, and the Seebeck coefficient of a band then doesn't apply. The bands are taken as rigid, and as they are at 0 K. Whether the crystal can be doped so far, or survives these temperatures, isn't decided here.
